# Simulated properties of Sr3V5F26, polymorph S10

The nominal charges in Sr3V5F26 are Sr +2, V +4 and F -1. A structure search gave the polymorphs and their orderings their names. “The learned potential” is the interatomic potential of that search. Our DFT code, like VASP, is a plane-wave DFT code. r²SCAN+EpsX is a hybrid whose share of exact exchange is set by the crystal's calculated ε∞. These logs supplement a report on the compound, whose other calculations supply the inputs that aren't derived here.

S10, an ordered state, as relaxed in r²SCAN+rVV10 with no U, in fractional coordinates:
P-1; a 5.072, b 9.487, c 10.482, α 110.4, β 92.2, γ 102.1
Sr 2i 0.932 0.253 0.387
Sr 1c 0.000 0.500 0.000
V 2i 0.562 0.501 0.717
V 2i 0.276 0.865 0.271
V 1d 0.500 0.000 0.000
F 2i 0.679 0.651 0.408
F 2i 0.849 0.621 0.841
F 2i 0.744 0.894 0.944
F 2i 0.376 0.055 0.679
F 2i 0.504 0.653 0.659
F 2i 0.050 0.251 0.818
F 2i 0.170 0.527 0.408
F 2i 0.658 0.453 0.147
F 2i 0.808 0.949 0.679
F 2i 0.635 0.344 0.791
F 2i 0.271 0.876 0.840
F 2i 0.801 0.157 0.568
F 2i 0.655 0.143 0.913
Sr has 7 or 8 F at 2.34–2.65 Å; V has 6 F at 1.75–2.01 Å.
By those neighbours, the Sr polyhedra share edges with one another and form isolated groups; the V polyhedra share corners with one another and form isolated groups. All the bonds between cations and anions together form a three-dimensional network.

A calculation below may use another cell or other axes, or relax the structure again.

## Magnetism of Sr3V5F26, polymorph S10

These runs look for the magnetic ground state. They fix a Hubbard U, try several fillings of the open shells, and go on to compare spin orders where there are any to compare.

Starting structure, polymorph S10 (state S11), as r²SCAN+rVV10 relaxed it
atoms  volume (Å³ an atom)
34     13.548

Our DFT code, linear response in r²SCAN+U, polymorph S10, in a first state, with U in = V 4.0 eV, cell repeated 2×1×1
Crystal: 68 atoms, lattice volume = 921.296 Å³
V (atom 26 and its equivalents): n₀ = 2.8228, χ₀ = -0.3014 eV⁻¹, χ = -0.1200 eV⁻¹, U = 5.014 eV
V (atom 27 and its equivalents): n₀ = 2.8260, χ₀ = -0.3042 eV⁻¹, χ = -0.1194 eV⁻¹, U = 5.086 eV
V (atom 30 and its equivalents): n₀ = 2.8268, χ₀ = -0.3036 eV⁻¹, χ = -0.1188 eV⁻¹, U = 5.126 eV

Our DFT code, linear response in r²SCAN+U, polymorph S10, in the lowest state of the search below, with U in = V 5.07 eV, cell repeated 2×1×1
Crystal: 68 atoms, lattice volume = 921.296 Å³
V (atom 26 and its equivalents): n₀ = 2.7842, χ₀ = -0.2926 eV⁻¹, χ = -0.1187 eV⁻¹, U = 5.010 eV
V (atom 27 and its equivalents): n₀ = 2.7878, χ₀ = -0.2956 eV⁻¹, χ = -0.1181 eV⁻¹, U = 5.083 eV
V (atom 30 and its equivalents): n₀ = 2.7886, χ₀ = -0.2948 eV⁻¹, χ = -0.1175 eV⁻¹, U = 5.121 eV

U by element, polymorph S10. The U used comes from the state before the last search, as the mean over that element's sites, and the last column is how far it moves when recalculated in that search's lowest state
element  U used (eV)  from             change (eV)
V        5.07         linear response  -0.01

Occupation-matrix control in r²SCAN+U, polymorph S10, V with 1 electrons: 5 of 5 starts converged (the shell has 5 high-spin fillings), and the lowest 5 are listed
start            above lowest (eV an ion)  gap (eV)  moments (μB)
↑ xy, ↓ none     0.0000                    2.80      V |m| 0.78 to 0.79
↑ xz, ↓ none     0.0000                    2.80      V |m| 0.78 to 0.79
↑ yz, ↓ none     0.0000                    2.80      V |m| 0.78 to 0.79
↑ z2, ↓ none     0.0000                    2.81      V |m| 0.78 to 0.79
↑ x2-y2, ↓ none  2.1621                    0.37      V |m| 0.77 to 0.78

Our DFT code, U-ramping in r²SCAN+U, polymorph S10 (some columns)
ramp step   1: up U = 0.0000 eV  F+E_penalty+E_count = -46345.96983912 eV  (n_scf = 29, accepted)
ramp step   2: up U = 0.2500 eV  F+E_penalty+E_count = -46345.01096877 eV  (n_scf = 14, accepted)
ramp step   3: up U = 0.5000 eV  F+E_penalty+E_count = -46344.05639598 eV  (n_scf = 14, accepted)
ramp step   4: up U = 1.0000 eV  F+E_penalty+E_count = -46342.15908116 eV  (n_scf = 17, accepted)
ramp step   5: up U = 1.5000 eV  F+E_penalty+E_count = -46340.27689090 eV  (n_scf = 18, accepted)
ramp step   6: up U = 2.2500 eV  F+E_penalty+E_count = -46337.48148524 eV  (n_scf = 20, accepted)
ramp step   7: up U = 3.0000 eV  F+E_penalty+E_count = -46334.71960348 eV  (n_scf = 21, accepted)
ramp step   8: up U = 3.7500 eV  F+E_penalty+E_count = -46331.99166775 eV  (n_scf = 21, accepted)
ramp step   9: up U = 4.5000 eV  F+E_penalty+E_count = -46329.29827775 eV  (n_scf = 21, accepted)
ramp step  10: up U = 5.0700 eV  F+E_penalty+E_count = -46327.27483124 eV  (n_scf = 20, accepted)

The routes to the ground state at that U, polymorph S10. Each is named for its start, which the run is free to leave. The fillings tried have the nominal charge's count of electrons, or one within an electron of it. Where none of them beat the state that the search began with, an element's lowest filling is that state's
route                          E (eV)        gap (eV)  moments (μB)
lowest of all                  -46327.27483  2.804     V +0.78,+0.78,+0.78,+0.78,+0.79
each element's lowest filling  -46327.27483  2.804     V +0.78,+0.78,+0.78,+0.78,+0.79
Our code's search              -46327.27482  2.804     V +0.78,+0.78,+0.78,+0.78,+0.79
U-ramping                      -46327.27483  2.804     V +0.78,+0.78,+0.78,+0.78,+0.79

The state that goes on, after relaxation of the cell and atoms in r²SCAN+U+D4, polymorph S10
state      atoms  volume (Å³ an atom)  space group  E (eV)        gap (eV)  moments (μB)
filling 1  34     13.828               P-1          -46328.80777  2.864     V +0.79,+0.79,+0.79,+0.79,+0.79

The primitive cell to which the supercells and wavevectors below refer, and its spins, polymorph S10
a =   5.1272  -0.0619  -0.0597  (Å; length 5.128)
b =  -1.8431   9.3819  -0.1114  (Å; length 9.562)
c =  -0.3468  -3.7057   9.8539  (Å; length 10.533)
element  fractional position   moment (μB)
V        0.5598 0.4994 0.7170  +0.79
V        0.2751 0.8659 0.2713  +0.79
V        0.7257 0.1345 0.7283  +0.79
V        0.4409 0.5009 0.2825  +0.79
V        0.5003 0.0002 0.9998  +0.79

Collinear spin orders in r²SCAN+U, polymorph S10: the lowest 14 of 33, each against parallel spins in its own supercell (rows of the matrix on the primitive cell)
supercell    spins       above parallel (meV a primitive cell)  gap (eV)
100/010/002  ududdduduu  0.153                                  2.89
200/010/001  uuuuuddddd  0.197                                  2.87
100/011/002  uuuudddddu  0.263                                  2.88
101/011/002  uuuudddddu  0.347                                  2.87
101/010/002  ududdduduu  0.507                                  2.90
100/010/001  uuudu       0.759                                  2.90
100/011/002  udduuduudd  1.093                                  2.88
200/010/001  uddudduudu  1.131                                  2.88
100/010/001  uddud       1.298                                  2.87
101/011/002  udduuduudd  1.376                                  2.87
101/010/002  uuddudduud  1.403                                  2.90
100/010/001  ududu       1.673                                  2.90
101/011/002  ududududud  1.681                                  2.90
200/010/001  ududududud  1.888                                  2.89

The order that is called the lowest from here on, polymorph S10
uuuuu in 100/010/001

Our DFT code, HSE06, polymorph S10, the lowest order, run in supercell 100/010/002
Crystal: 68 atoms, lattice volume = 940.308 Å³
Magnetization: 10.0000 μB (282.0000 up, 272.0000 down)
Absolute magnetization: 11.5685 μB (∫|ρ↑−ρ↓|, with the PAW one-centre terms)
E sigma→0 (E₀):  -92492.781892 eV

Our DFT code, HSE06, polymorph S10, a rival (ududdduduu in 100/010/002), run in supercell 100/010/002
Crystal: 68 atoms, lattice volume = 940.308 Å³
Magnetization: 0.0000 μB (277.0000 up, 277.0000 down)
Absolute magnetization: 11.5684 μB (∫|ρ↑−ρ↓|, with the PAW one-centre terms)
E sigma→0 (E₀):  -92492.781825 eV

That rival above the lowest order, polymorph S10. It is the closest among the orders that fit one supercell with the lowest, kept their moments before the hybrid and differ from it in the fitted pairs' alignments. The hybrid's difference is rounded to a hundredth of a meV
functional  meV a primitive cell
r²SCAN+U    0.153
HSE06       0.030

Classical Monte Carlo on the fitted couplings, without anisotropy, polymorph S10. The order parameter m is the root of the spins' share in their strongest wavevector, and the other columns are the largest cell's. χ is from the net moment's mean square with nothing subtracted, so in a cell with a net moment it grows with the cell
T (K)  m, 480 spins  m, 1200 spins  m, 4480 spins  C (k_B a spin)  χ (μB/T a spin)  net moment / saturation  wavevector
0.274  0.897         0.890          0.883          1.06            1.78e+03         0.883                    0 0 0
0.364  0.861         0.847          0.840          0.90            1.21e+03         0.840                    0 0 0
0.483  0.804         0.791          0.780          1.31            786              0.779                    0 0 0
0.641  0.721         0.701          0.681          1.34            452              0.681                    0 0 0
0.851  0.559         0.510          0.463          1.56            158              0.462                    0 0 0
1.13   0.274         0.201          0.125          1.07            3.92             0.079                    0.071 0 0.875
1.5    0.228         0.159          0.093          0.76            0.711            0.039                    0.071 0 0.875
1.99   0.211         0.143          0.081          0.67            0.285            0.028                    0.071 0.875 0.875

Peaks in that Monte Carlo, polymorph S10
spins  peak of m's variance (K)  maximum of smoothed C (K)  its height (k_B a spin)
480    0.95                      0.793                      1.34
1200   0.94                      0.851                      1.44
4480   0.91                      0.851                      1.46
peak of m's variance for 8 sets of couplings drawn from the fit's errors, each cooled through half as many temperatures, 480 spins (K): 0.95, 0.91, 0.92, 0.9, 0.97, 0.96, 0.98, 0.92
their standard deviation (K): 0.03
m at the lowest temperature (0.117 K), from the smallest cell to the largest: 0.957, 0.955, 0.952
the largest cell's strongest wavevector at the 29 temperatures below the peak: 0 0 0 at 29
its highest m there: 0.952

The lowest order after its own relaxation in r²SCAN+U+D4, polymorph S10
state         atoms  volume (Å³ an atom)  space group  E (eV)        gap (eV)  moments (μB)
lowest order  34     13.828               P-1          -46328.80777  2.865     V +0.79,+0.79,+0.79,+0.79,+0.79



Our DFT code, the lowest of the runs with spin–orbit coupling, polymorph S10. Fully relativistic potentials give this energy a zero of its own.
r²SCAN+U gives a shell that isn't half full too little orbital moment, in an f shell by several times, so its orbital and total moments here are unreliable
Magnetization: |M| = 4.9981 μB,  M = (+0.0000, +4.9981, -0.0001) μB
E sigma→0 (E₀):  -46308.779747 eV
--- Hubbard shell moments (per corrected site; Tr N in electrons; μ in μ_B) ---
  shell 0 (V): Tr N=2.7734  μ_S=(-0.0001, +1.0158, -0.0001)  μ_L=(+0.0019, -0.0209, +0.0019)  μ=(+0.0018, +0.9949, +0.0018)
  shell 1 (V): Tr N=2.7757  μ_S=(-0.0001, +1.0202, -0.0000)  μ_L=(-0.0005, -0.0226, +0.0001)  μ=(-0.0005, +0.9976, +0.0001)
  shell 2 (V): Tr N=2.7757  μ_S=(-0.0001, +1.0203, -0.0000)  μ_L=(-0.0005, -0.0227, +0.0001)  μ=(-0.0005, +0.9976, +0.0001)
  shell 3 (V): Tr N=2.7733  μ_S=(-0.0001, +1.0158, -0.0001)  μ_L=(+0.0019, -0.0209, +0.0019)  μ=(+0.0018, +0.9949, +0.0018)
  shell 4 (V): Tr N=2.7820  μ_S=(+0.0000, +1.0435, +0.0000)  μ_L=(+0.0010, -0.0195, +0.0006)  μ=(+0.0010, +1.0241, +0.0006)

Our DFT code, high-frequency dielectric tensor by linear response in HSE06, polymorph S10, and the hybrid's share of exact exchange
  2.334    0.026    0.017
  0.026    2.318   -0.005
  0.017   -0.005    2.375
3 / trace = 3 / 7.028 = 0.427

On the structure relaxed in r2SCAN+EpsX+D4, polymorph S10 (34 atoms, P-1, 13.436 Å³ an atom). The gaps are between the points of a coarse k-mesh, and so are upper limits
method and order              E (eV)        gap (eV)  net moment (μB)  moments (μB)
r2SCAN+EpsX+D4, lowest order  -46315.38934  6.956     5.0              V +0.76,+0.76,+0.76,+0.76,+0.76
HSE06+D4, lowest order        -46249.42016  2.848     5.0              V +0.74,+0.74,+0.74,+0.74,+0.74

The lowest order's own cell after that relaxation, and its moments over 0.3 μB, polymorph S10
a =   5.0985  -0.0524  -0.0496  (Å; length 5.099)
b =  -1.8166   9.2663  -0.0878  (Å; length 9.443)
c =  -0.3328  -3.6350   9.7338  (Å; length 10.396)
element  fractional position   moment (μB)
V        0.5586 0.4979 0.7159  +0.76
V        0.2747 0.8664 0.2721  +0.76
V        0.7260 0.1341 0.7274  +0.76
V        0.4420 0.5025 0.2836  +0.76
V        0.5003 0.0002 0.9998  +0.76

Starting structure, polymorph S10 (state S9), as r²SCAN+rVV10 relaxed it
atoms  volume (Å³ an atom)
34     13.881

Our DFT code, linear response in r²SCAN+U, polymorph S10, in a first state, with U in = V 4.0 eV, cell repeated 2×1×1
Crystal: 68 atoms, lattice volume = 943.898 Å³
V (atom 26 and its equivalents): n₀ = 2.8316, χ₀ = -0.3012 eV⁻¹, χ = -0.1204 eV⁻¹, U = 4.987 eV
V (atom 27 and its equivalents): n₀ = 2.8354, χ₀ = -0.3038 eV⁻¹, χ = -0.1190 eV⁻¹, U = 5.115 eV
V (atom 28 and its equivalents): n₀ = 2.8353, χ₀ = -0.3045 eV⁻¹, χ = -0.1191 eV⁻¹, U = 5.115 eV
V (atom 29 and its equivalents): n₀ = 2.8212, χ₀ = -0.2997 eV⁻¹, χ = -0.1201 eV⁻¹, U = 4.988 eV
V (atom 30 and its equivalents): n₀ = 2.7975, χ₀ = -0.3028 eV⁻¹, χ = -0.1198 eV⁻¹, U = 5.044 eV

Our DFT code, linear response in r²SCAN+U, polymorph S10, in the lowest state of the search below, with U in = V 5.05 eV, cell repeated 2×1×1
Crystal: 68 atoms, lattice volume = 943.898 Å³
V (atom 26 and its equivalents): n₀ = 2.7935, χ₀ = -0.2926 eV⁻¹, χ = -0.1190 eV⁻¹, U = 4.983 eV
V (atom 27 and its equivalents): n₀ = 2.7982, χ₀ = -0.2957 eV⁻¹, χ = -0.1177 eV⁻¹, U = 5.112 eV
V (atom 28 and its equivalents): n₀ = 2.7982, χ₀ = -0.2964 eV⁻¹, χ = -0.1178 eV⁻¹, U = 5.112 eV
V (atom 29 and its equivalents): n₀ = 2.7833, χ₀ = -0.2911 eV⁻¹, χ = -0.1188 eV⁻¹, U = 4.984 eV
V (atom 30 and its equivalents): n₀ = 2.7592, χ₀ = -0.2937 eV⁻¹, χ = -0.1184 eV⁻¹, U = 5.038 eV

U by element, polymorph S10. The U used comes from the state before the last search, as the mean over that element's sites, and the last column is how far it moves when recalculated in that search's lowest state
element  U used (eV)  from             change (eV)
V        5.05         linear response  0.0

Occupation-matrix control in r²SCAN+U, polymorph S10, V with 1 electrons: 5 of 5 starts converged, and the lowest 5 end within 1 meV an ion of each other
above lowest (eV an ion)  gap (eV)  moments (μB)
0.0000                    3.19      V |m| 0.77 to 0.80

Our DFT code, U-ramping in r²SCAN+U, polymorph S10 (some columns)
ramp step   1: up U = 0.0000 eV  F+E_penalty+E_count = -46345.98185582 eV  (n_scf = 36, accepted)
ramp step   2: up U = 0.2500 eV  F+E_penalty+E_count = -46345.02359401 eV  (n_scf = 16, accepted)
ramp step   3: up U = 0.5000 eV  F+E_penalty+E_count = -46344.06926386 eV  (n_scf = 16, accepted)
ramp step   4: up U = 1.0000 eV  F+E_penalty+E_count = -46342.17199870 eV  (n_scf = 18, accepted)
ramp step   5: up U = 1.5000 eV  F+E_penalty+E_count = -46340.28962514 eV  (n_scf = 19, accepted)
ramp step   6: up U = 2.2500 eV  F+E_penalty+E_count = -46337.49378187 eV  (n_scf = 21, accepted)
ramp step   7: up U = 3.0000 eV  F+E_penalty+E_count = -46334.73137887 eV  (n_scf = 22, accepted)
ramp step   8: up U = 3.7500 eV  F+E_penalty+E_count = -46332.00288229 eV  (n_scf = 22, accepted)
ramp step   9: up U = 4.5000 eV  F+E_penalty+E_count = -46329.30890621 eV  (n_scf = 22, accepted)
ramp step  10: up U = 5.0500 eV  F+E_penalty+E_count = -46327.35566425 eV  (n_scf = 22, accepted)

The routes to the ground state at that U, polymorph S10. Each is named for its start, which the run is free to leave. The fillings tried have the nominal charge's count of electrons, or one within an electron of it. Where none of them beat the state that the search began with, an element's lowest filling is that state's
route                          E (eV)        gap (eV)  moments (μB)
lowest of all                  -46327.35566  3.193     V +0.79,+0.77,+0.77,+0.78,+0.80
each element's lowest filling  -46327.35566  3.193     V +0.78,+0.77,+0.77,+0.78,+0.80
Our code's search              -46327.35566  3.194     V +0.79,+0.77,+0.77,+0.78,+0.80
U-ramping                      -46327.35566  3.193     V +0.79,+0.77,+0.77,+0.78,+0.80

The state that goes on, after relaxation of the cell and atoms in r²SCAN+U+D4, polymorph S10
state      atoms  volume (Å³ an atom)  space group  E (eV)        gap (eV)  moments (μB)
filling 1  34     14.467               P1           -46328.87236  3.315     V +0.79,+0.78,+0.78,+0.79,+0.80

The primitive cell to which the supercells and wavevectors below refer, and its spins, polymorph S10
a =   5.4238   0.0066   0.0057  (Å; length 5.424)
b =   0.7682   9.6214   0.0361  (Å; length 9.652)
c =   2.1205   4.4359   9.4454  (Å; length 10.648)
element  fractional position   moment (μB)
V        0.6175 0.0862 0.1540  +0.79
V        0.3168 0.6633 0.7730  +0.78
V        0.7530 0.1014 0.4875  +0.78
V        0.4456 0.6715 0.1031  +0.79
V        0.5394 0.3839 0.6280  +0.80

Collinear spin orders in r²SCAN+U, polymorph S10: the lowest 14 of 38, each against parallel spins in its own supercell (rows of the matrix on the primitive cell)
supercell    spins       above parallel (meV a primitive cell)  gap (eV)
200/010/001  uuuuuddddd  0.077                                  3.38
100/020/001  uuuuuddddd  0.096                                  3.40
101/010/002  uuududddud  0.118                                  3.41
100/010/002  uuududddud  0.122                                  3.33
100/011/002  uuududddud  0.173                                  3.38
110/020/001  uuuuuddddd  0.206                                  3.33
100/010/002  uuuuuduuuu  0.258                                  3.32
101/010/002  uuuuuduuuu  0.266                                  3.32
101/010/002  uddudduudu  0.442                                  3.38
100/010/002  uddudduudu  0.446                                  3.33
100/011/002  uddudduudu  0.527                                  3.41
200/010/001  uddudduudu  0.916                                  3.38
101/010/002  uddddduuuu  0.921                                  3.41
100/010/001  uddud       0.955                                  3.33

The order that is called the lowest from here on, polymorph S10
uuuuu in 100/010/001

Our DFT code, HSE06, polymorph S10, the lowest order, run in supercell 100/010/002
Crystal: 68 atoms, lattice volume = 983.771 Å³
Magnetization: 10.0000 μB (282.0000 up, 272.0000 down)
Absolute magnetization: 11.4943 μB (∫|ρ↑−ρ↓|, with the PAW one-centre terms)
E sigma→0 (E₀):  -92493.306081 eV

Our DFT code, HSE06, polymorph S10, a rival (uuududddud in 100/010/002), run in supercell 100/010/002
Crystal: 68 atoms, lattice volume = 983.771 Å³
Magnetization: 0.0000 μB (277.0000 up, 277.0000 down)
Absolute magnetization: 11.4923 μB (∫|ρ↑−ρ↓|, with the PAW one-centre terms)
E sigma→0 (E₀):  -92493.305887 eV

That rival above the lowest order, polymorph S10. It is the closest among the orders that fit one supercell with the lowest, kept their moments before the hybrid and differ from it in the fitted pairs' alignments. The hybrid's difference is rounded to a hundredth of a meV
functional  meV a primitive cell
r²SCAN+U    0.122
HSE06       0.100
other orders that lie below that rival in r²SCAN+U and weren't run in HSE06: 3, the nearest within 0.077 meV of the lowest

Classical Monte Carlo on the fitted couplings, without anisotropy, polymorph S10. Those that aren't determined keep the damped fit's own values. The order parameter m is the root of the spins' share in their strongest wavevector, and the other columns are the largest cell's. χ is from the net moment's mean square with nothing subtracted, so in a cell with a net moment it grows with the cell
T (K)  m, 480 spins  m, 1800 spins  m, 4480 spins  C (k_B a spin)  χ (μB/T a spin)  net moment / saturation  wavevector
0.202  0.875         0.869          0.865          1.17            2.29e+03         0.863                    0 0 0
0.268  0.829         0.820          0.816          0.94            1.53e+03         0.813                    0 0 0
0.356  0.762         0.748          0.741          1.31            944              0.735                    0 0 0
0.472  0.664         0.634          0.625          1.06            500              0.617                    0 0 0
0.626  0.426         0.309          0.347          1.25            115              0.338                    0 0 0
0.831  0.259         0.153          0.110          0.75            3.07             0.059                    0.071 0 0
1.1    0.224         0.131          0.088          0.61            0.917            0.038                    0.071 0 0.25
1.46   0.213         0.121          0.080          0.69            0.398            0.029                    0 0.125 0

Peaks in that Monte Carlo, polymorph S10
spins  peak of m's variance (K)  maximum of smoothed C (K)  its height (k_B a spin)
480    0.64                      0.217                      1.22
1800   0.65                      0.584                      1.19
4480   0.63                      0.356                      1.19
peak of m's variance for 8 sets of couplings drawn from the fit's errors, each cooled through half as many temperatures, 480 spins (K): 0.25, 0.64, 0.6, 0.71, 0.33, 0.38, 0.81, 0.65
their standard deviation (K): 0.2
m at the lowest temperature (0.0864 K), from the smallest cell to the largest: 0.949, 0.946, 0.946
the largest cell's strongest wavevector at the 29 temperatures below the peak: 0 0 0 at 29
its highest m there: 0.946

The lowest order after its own relaxation in r²SCAN+U+D4, polymorph S10
state         atoms  volume (Å³ an atom)  space group  E (eV)        gap (eV)  moments (μB)
lowest order  34     14.467               P1           -46328.87236  3.316     V +0.79,+0.78,+0.78,+0.79,+0.80



Our DFT code, the lowest of the runs with spin–orbit coupling, polymorph S10. Fully relativistic potentials give this energy a zero of its own.
r²SCAN+U gives a shell that isn't half full too little orbital moment, in an f shell by several times, so its orbital and total moments here are unreliable
Magnetization: |M| = 4.9980 μB,  M = (+0.3958, +3.6173, +3.4261) μB
E sigma→0 (E₀):  -46308.900456 eV
--- Hubbard shell moments (per corrected site; Tr N in electrons; μ in μ_B) ---
  shell 0 (V): Tr N=2.7759  μ_S=(+0.0796, +0.7272, +0.6889)  μ_L=(-0.0041, -0.0136, -0.0188)  μ=(+0.0755, +0.7136, +0.6701)
  shell 1 (V): Tr N=2.7897  μ_S=(+0.0815, +0.7442, +0.7048)  μ_L=(-0.0009, -0.0153, -0.0145)  μ=(+0.0806, +0.7289, +0.6903)
  shell 2 (V): Tr N=2.7895  μ_S=(+0.0815, +0.7444, +0.7049)  μ_L=(-0.0012, -0.0155, -0.0139)  μ=(+0.0802, +0.7289, +0.6910)
  shell 3 (V): Tr N=2.7670  μ_S=(+0.0797, +0.7297, +0.6911)  μ_L=(+0.0011, -0.0172, -0.0199)  μ=(+0.0809, +0.7125, +0.6712)
  shell 4 (V): Tr N=2.7473  μ_S=(+0.0807, +0.7371, +0.6981)  μ_L=(-0.0022, -0.0185, -0.0164)  μ=(+0.0784, +0.7186, +0.6817)

Our DFT code, high-frequency dielectric tensor by linear response in HSE06, polymorph S10, and the hybrid's share of exact exchange
  2.275   -0.018   -0.032
 -0.018    2.296    0.010
 -0.032    0.010    2.253
3 / trace = 3 / 6.824 = 0.44

On the structure relaxed in r2SCAN+EpsX+D4, polymorph S10 (34 atoms, P1, 14.078 Å³ an atom). The gaps are between the points of a coarse k-mesh, and so are upper limits
method and order              E (eV)        gap (eV)  net moment (μB)  moments (μB)
r2SCAN+EpsX+D4, lowest order  -46314.56076  7.655     5.0              V +0.77,+0.75,+0.75,+0.76,+0.77
HSE06+D4, lowest order        -46249.53257  3.36      5.0              V +0.75,+0.72,+0.72,+0.74,+0.75

The lowest order's own cell after that relaxation, and its moments over 0.3 μB, polymorph S10
a =   5.3782   0.0101   0.0086  (Å; length 5.378)
b =   0.7681   9.5323   0.0215  (Å; length 9.563)
c =   2.1108   4.3816   9.3504  (Å; length 10.540)
element  fractional position   moment (μB)
V        0.6178 0.0854 0.1562  +0.77
V        0.3172 0.6638 0.7724  +0.75
V        0.7533 0.1008 0.4878  +0.75
V        0.4454 0.6724 0.1012  +0.76
V        0.5394 0.3837 0.6281  +0.77

### Limits

An order is the lowest only among the collinear ones that were tried, and on the one state of the open shells that they started from. Any temperature is for classical spins with fitted couplings. For an open f shell that isn't half filled, those leave out the shell's large anisotropy, and the temperature is no prediction.

## Charges and bonding of Sr3V5F26 in polymorph S10

It is one ordered structure, in space group P-1.

Bader's analysis divides space at the surfaces across which the electron density has no gradient, so that each nucleus has a basin. The basins were found in the density of all electrons, rebuilt from the projector-augmented waves, with the weights of Yu and Trinkle in critic2. The smooth valence density was then added up in them, since a grid can't resolve the cusps at the nuclei.

The cell has 34 atoms, and these vectors in Å, which fix the axes x, y and z and all fractional coordinates: a₁ = (5.0718, -0.0379, -0.0142); a₂ = (-1.9215, 9.2901, -0.0355); a₃ = (-0.3964, -3.7717, 9.7719). The density is that of r²SCAN+rVV10 in VASP at 600 eV, on a 5×3×3 mesh of k-points, and is tabulated on a grid of 80×144×150 points. A Hubbard U − J of 4.5 eV on the d shell of V is added, as calculated in VASP for this composition, chosen within the range tried to match HSE06's gap, and the structure is kept as it was relaxed, without a U and with the relaxation's own spins. The spins are parallel, as in the relaxation, which need not be the lowest order.

```
       N       E                     dE             d eps       ncg     rms          rms(c)
DAV:   1     0.736608716081E+04    0.73661E+04   -0.13464E+05 17601   0.204E+03
DAV:   2     0.125505602623E+04   -0.61110E+04   -0.58980E+04 22587   0.117E+03
DAV:   3    -0.174400134853E+03   -0.14295E+04   -0.13309E+04 30063   0.595E+02
DAV:   4    -0.455641748940E+03   -0.28124E+03   -0.27421E+03 31908   0.340E+02
DAV:   5    -0.489581999366E+03   -0.33940E+02   -0.33118E+02 31971   0.104E+02
DAV:   6    -0.494563582805E+03   -0.49816E+01   -0.48020E+01 31908   0.441E+01    0.553E+01
DAV:   7    -0.320056217215E+03    0.17451E+03   -0.12278E+02 28803   0.805E+01    0.305E+01
DAV:   8    -0.312427034038E+03    0.76292E+01   -0.75008E+01 30657   0.586E+01    0.211E+01
DAV:   9    -0.314305614995E+03   -0.18786E+01   -0.81246E+00 31116   0.223E+01    0.201E+01
DAV:  10    -0.315120786195E+03   -0.81517E+00   -0.19725E+00 31674   0.112E+01    0.126E+01
DAV:  11    -0.315553613448E+03   -0.43283E+00   -0.91598E-01 29532   0.106E+01    0.420E+00
DAV:  12    -0.315635566243E+03   -0.81953E-01   -0.18861E-01 31152   0.365E+00    0.267E+00
DAV:  13    -0.315667797652E+03   -0.32231E-01   -0.96076E-02 30162   0.382E+00    0.140E+00
DAV:  14    -0.315674123716E+03   -0.63261E-02   -0.24975E-02 30225   0.198E+00    0.935E-01
DAV:  15    -0.315673055527E+03    0.10682E-02   -0.60642E-03 30702   0.742E-01    0.318E-01
DAV:  16    -0.315673544017E+03   -0.48849E-03   -0.14365E-03 31098   0.317E-01    0.164E-01
DAV:  17    -0.315673602220E+03   -0.58203E-04   -0.40007E-04 30261   0.165E-01    0.104E-01
DAV:  18    -0.315673776380E+03   -0.17416E-03   -0.40868E-04 25221   0.279E-01    0.680E-02
DAV:  19    -0.315673904950E+03   -0.12857E-03   -0.41718E-04 28452   0.179E-01    0.571E-02
DAV:  20    -0.315674035545E+03   -0.13060E-03   -0.14723E-04 19947   0.121E-01    0.498E-02
DAV:  21    -0.315674261567E+03   -0.22602E-03   -0.40710E-04 20640   0.207E-01    0.428E-02
DAV:  22    -0.315674399412E+03   -0.13785E-03   -0.34163E-04 22917   0.142E-01    0.365E-02
DAV:  23    -0.315674538478E+03   -0.13907E-03   -0.28081E-04 17193   0.170E-01    0.296E-02
DAV:  24    -0.315674677391E+03   -0.13891E-03   -0.58869E-04 22386   0.220E-01    0.223E-02
DAV:  25    -0.315674753052E+03   -0.75661E-04   -0.47074E-04 21432   0.161E-01    0.165E-02
DAV:  26    -0.315674787306E+03   -0.34255E-04   -0.26914E-04 17283   0.140E-01    0.121E-02
DAV:  27    -0.315674795725E+03   -0.84186E-05   -0.98293E-05 16014   0.809E-02
   1 F= -.31567480E+03 E0= -.31567480E+03  d E =-.268643E-13  mag=     5.0001
```

This is critic2's table, with the atoms in order of atomic number. Volumes are in bohr³, each of 0.14818 Å³. The last column has the valence electrons in each basin, and the columns cp, ncp and mult, which label the sites, aren't used. Nor are Pop and Lap, the sums of the whole density and its Laplacian, which the cusps spoil.

```
* Integrated atomic properties
# Integrable properties 1 to 4
# Id   cp   ncp   Name  Z   mult     Volume            Pop             Lap          electrons
  1    1    1      F    9   --   9.89433071E+01  9.63770142E+00  4.34924540E-02  7.64653223E+00
  2    2    2      F    9   --   9.27452375E+01  9.69297508E+00 -1.50242005E+01  7.66557918E+00
  3    3    3      F    9   --   1.04428889E+02  9.56222136E+00  1.31309873E+01  7.60824000E+00
  4    4    4      F    9   --   9.83257568E+01  9.71641657E+00  7.30858611E-02  7.61653301E+00
  5    5    5      F    9   --   9.44923395E+01  9.73927532E+00 -6.04995659E-01  7.69668144E+00
  6    6    5      F    9   --   9.44923395E+01  9.73927532E+00 -6.04995659E-01  7.69668144E+00
  7    7    6      F    9   --   1.01287099E+02  9.68713038E+00 -4.61655873E+00  7.66311399E+00
  8    8    7      F    9   --   9.15425306E+01  9.77212728E+00 -6.45047047E+00  7.75879687E+00
  9    9    8      F    9   --   1.04910103E+02  9.70834225E+00 -1.42058456E+00  7.70831586E+00
  10   10   6      F    9   --   1.01287099E+02  9.68713038E+00 -4.61655873E+00  7.66311399E+00
  11   11   9      F    9   --   1.05615075E+02  9.68033633E+00  1.33475804E-01  7.69092748E+00
  12   12   10     F    9   --   8.65694763E+01  9.72108863E+00 -6.94936820E-01  7.75868376E+00
  13   13   4      F    9   --   9.83257568E+01  9.71641657E+00  7.30858605E-02  7.61653301E+00
  14   14   8      F    9   --   1.04910103E+02  9.70834225E+00 -1.42058456E+00  7.70831586E+00
  15   15   1      F    9   --   9.89433071E+01  9.63770142E+00  4.34924540E-02  7.64653223E+00
  16   16   11     F    9   --   9.53814448E+01  9.75354453E+00 -7.71358973E-01  7.73048123E+00
  17   17   7      F    9   --   9.15425306E+01  9.77212728E+00 -6.45047048E+00  7.75879687E+00
  18   18   2      F    9   --   9.27452375E+01  9.69297508E+00 -1.50242005E+01  7.66557918E+00
  19   19   9      F    9   --   1.05615075E+02  9.68033633E+00  1.33475804E-01  7.69092748E+00
  20   20   3      F    9   --   1.04428889E+02  9.56222136E+00  1.31309873E+01  7.60824000E+00
  21   21   12     F    9   --   1.02758353E+02  9.67888412E+00 -6.43536295E-01  7.69747497E+00
  22   22   11     F    9   --   9.53814448E+01  9.75354453E+00 -7.71358973E-01  7.73048123E+00
  23   23   13     F    9   --   9.26243062E+01  9.68710239E+00  8.76075811E+00  7.72170370E+00
  24   24   10     F    9   --   8.65694763E+01  9.72108863E+00 -6.94936820E-01  7.75868376E+00
  25   25   12     F    9   --   1.02758353E+02  9.67888412E+00 -6.43536295E-01  7.69747497E+00
  26   26   13     F    9   --   9.26243062E+01  9.68710239E+00  8.76075811E+00  7.72170370E+00
  27   27   14     V    23  --   4.34891954E+01  2.01607576E+01  3.03876523E-01  1.04806109E+01
  28   28   15     V    23  --   4.35687750E+01  2.00022738E+01  3.91051393E-01  1.04770958E+01
  29   29   15     V    23  --   4.35687750E+01  2.00022738E+01  3.91051393E-01  1.04770958E+01
  30   30   14     V    23  --   4.34891954E+01  2.01607576E+01  3.03876523E-01  1.04806109E+01
  31   31   16     V    23  --   4.32590000E+01  3.62960555E+01 -3.07526002E+01  1.04761537E+01
  32   32   17     Sr   38  --   1.13183422E+02  3.47500042E+01 -9.16528881E-01  8.22605372E+00
  33   33   18     Sr   38  --   1.13643745E+02  1.40607499E+02  4.73654871E+01  8.23020574E+00
  34   34   17     Sr   38  --   1.13183422E+02  3.47500042E+01 -9.16528881E-01  8.22605372E+00
------------------------------------------------------------------------------------------------
  Sum                            3.09663337E+03  5.78803917E+02 -8.25904900E-11  2.77000008E+02
```

critic2 took 4.2 s, reading the grids included, with 16 threads (Intel(R) Xeon(R) Processor).

The basins hold 277.000 of the cell's 277 valence electrons, and fill 458.87 of its 458.87 Å³. An atom's charge is the valence count that the calculation gives it, less the electrons N in its basin. Its radius is that of a sphere of the basin's volume.

The moments are sums of VASP's spin density in soft-edged spheres round the atoms, as large as can be without overlapping (radii V 0.79 Å). They miss the spin between the spheres, so they can lie below VASP's projected moments.

| Site | Atoms | Fractional position | Valence | N | Charge (e) | Volume (Å³) | Radius (Å) | Moment in a sphere (μB) |
| --- | --- | --- | --- | --- | --- | --- | --- | --- |
| Sr1 | 2 | 0.932 0.253 0.387 | 10 | 8.226 | +1.774 | 16.77 | 1.59 | 0.00, 0.00 |
| Sr2 | 1 | 0.000 0.500 0.000 | 10 | 8.230 | +1.770 | 16.84 | 1.59 | 0.00 |
| V1 | 2 | 0.562 0.501 0.717 | 13 | 10.481 | +2.519 | 6.44 | 1.15 | +0.78, +0.78 |
| V2 | 2 | 0.276 0.865 0.271 | 13 | 10.477 | +2.523 | 6.46 | 1.16 | +0.78, +0.78 |
| V3 | 1 | 0.500 0.000 0.000 | 13 | 10.476 | +2.524 | 6.41 | 1.15 | +0.79 |
| F1 | 2 | 0.679 0.651 0.408 | 7 | 7.646 | -0.646 | 14.66 | 1.52 | -0.03, -0.03 |
| F2 | 2 | 0.849 0.621 0.841 | 7 | 7.666 | -0.666 | 13.74 | 1.49 | -0.02, -0.02 |
| F3 | 2 | 0.744 0.894 0.944 | 7 | 7.608 | -0.608 | 15.47 | 1.55 | -0.04, -0.04 |
| F4 | 2 | 0.376 0.055 0.679 | 7 | 7.617 | -0.617 | 14.57 | 1.52 | -0.03, -0.03 |
| F5 | 2 | 0.504 0.653 0.659 | 7 | 7.697 | -0.697 | 14.00 | 1.50 | +0.01, +0.01 |
| F6 | 2 | 0.050 0.251 0.818 | 7 | 7.663 | -0.663 | 15.01 | 1.53 | -0.03, -0.03 |
| F7 | 2 | 0.170 0.527 0.408 | 7 | 7.759 | -0.759 | 13.57 | 1.48 | +0.01, +0.01 |
| F8 | 2 | 0.658 0.453 0.147 | 7 | 7.708 | -0.708 | 15.55 | 1.55 | +0.01, +0.01 |
| F9 | 2 | 0.808 0.949 0.679 | 7 | 7.691 | -0.691 | 15.65 | 1.55 | +0.02, +0.02 |
| F10 | 2 | 0.635 0.344 0.791 | 7 | 7.759 | -0.759 | 12.83 | 1.45 | +0.01, +0.01 |
| F11 | 2 | 0.271 0.876 0.840 | 7 | 7.731 | -0.731 | 14.13 | 1.50 | +0.02, +0.02 |
| F12 | 2 | 0.801 0.157 0.568 | 7 | 7.697 | -0.697 | 15.23 | 1.54 | +0.02, +0.02 |
| F13 | 2 | 0.655 0.143 0.913 | 7 | 7.722 | -0.722 | 13.73 | 1.49 | +0.01, +0.01 |

For an error bar the charges were found again in r²SCAN+U with lighter settings: 500 eV, a 2×1×1 mesh, a grid of 60×120×128 points and no rVV10.

```
* Integrated atomic properties
# Integrable properties 1 to 4
# Id   cp   ncp   Name  Z   mult     Volume            Pop             Lap          electrons
  1    1    1      F    9   --   9.87558373E+01  9.70697654E+00  1.62140048E-01  7.64267495E+00
  2    2    2      F    9   --   9.25718441E+01  9.63030305E+00 -2.35015026E+01  7.66269051E+00
  3    3    3      F    9   --   1.04211684E+02  9.52470348E+00  1.42851412E+01  7.60492652E+00
  4    4    4      F    9   --   9.78187169E+01  9.53870952E+00 -5.54672413E-01  7.61167148E+00
  5    5    5      F    9   --   9.43466138E+01  9.66308012E+00 -4.67517276E-01  7.69487918E+00
  6    6    5      F    9   --   9.43466138E+01  9.66308012E+00 -4.67517276E-01  7.69487918E+00
  7    7    6      F    9   --   1.00977470E+02  9.75541943E+00 -5.78444690E-01  7.65916280E+00
  8    8    7      F    9   --   9.14696974E+01  9.86431944E+00  6.28373512E+00  7.75762943E+00
  9    9    8      F    9   --   1.04533704E+02  9.59990281E+00 -1.43373799E+01  7.70552977E+00
  10   10   6      F    9   --   1.00977470E+02  9.75541943E+00 -5.78444690E-01  7.65916280E+00
  11   11   9      F    9   --   1.05529122E+02  9.64379072E+00 -1.01864369E-01  7.68955014E+00
  12   12   10     F    9   --   8.66890898E+01  9.91847518E+00 -2.86769162E+00  7.76041779E+00
  13   13   4      F    9   --   9.78187169E+01  9.53870952E+00 -5.54672413E-01  7.61167148E+00
  14   14   8      F    9   --   1.04533704E+02  9.59990281E+00 -1.43373799E+01  7.70552977E+00
  15   15   1      F    9   --   9.87558373E+01  9.70697654E+00  1.62140048E-01  7.64267495E+00
  16   16   11     F    9   --   9.53249634E+01  9.68284169E+00  1.30286062E+00  7.72965904E+00
  17   17   7      F    9   --   9.14696974E+01  9.86431944E+00  6.28373512E+00  7.75762943E+00
  18   18   2      F    9   --   9.25718441E+01  9.63030305E+00 -2.35015027E+01  7.66269051E+00
  19   19   9      F    9   --   1.05529122E+02  9.64379072E+00 -1.01864369E-01  7.68955014E+00
  20   20   3      F    9   --   1.04211684E+02  9.52470348E+00  1.42851412E+01  7.60492652E+00
  21   21   12     F    9   --   1.03044625E+02  9.87284485E+00 -8.11129538E-01  7.69689798E+00
  22   22   11     F    9   --   9.53249634E+01  9.68284169E+00  1.30286062E+00  7.72965904E+00
  23   23   13     F    9   --   9.31491496E+01  9.75301181E+00 -1.84942610E+01  7.72330699E+00
  24   24   10     F    9   --   8.66890898E+01  9.91847518E+00 -2.86769162E+00  7.76041779E+00
  25   25   12     F    9   --   1.03044625E+02  9.87284485E+00 -8.11129538E-01  7.69689798E+00
  26   26   13     F    9   --   9.31491496E+01  9.75301181E+00 -1.84942610E+01  7.72330699E+00
  27   27   14     V    23  --   4.37122671E+01  2.09441902E+01  5.02596510E+00  1.04899741E+01
  28   28   15     V    23  --   4.37399952E+01  1.96690757E+01 -7.58759019E-01  1.04859518E+01
  29   29   15     V    23  --   4.37399952E+01  1.96690757E+01 -7.58759019E-01  1.04859518E+01
  30   30   14     V    23  --   4.37122671E+01  2.09441902E+01  5.02596510E+00  1.04899741E+01
  31   31   16     V    23  --   4.34391658E+01  5.13877747E+01  5.56916934E+00  1.04849860E+01
  32   32   17     Sr   38  --   1.13505422E+02  3.46586667E+01  3.00090748E+00  8.22674669E+00
  33   33   18     Sr   38  --   1.14433795E+02  2.33474099E+02  5.92557766E+01  8.23168027E+00
  34   34   17     Sr   38  --   1.13505422E+02  3.46586667E+01  3.00090748E+00  8.22674669E+00
------------------------------------------------------------------------------------------------
  Sum                            3.09663337E+03  6.87714496E+02 -2.21159091E-10  2.77000005E+02
```

critic2 took 2.3 s, reading the grids included, with 16 threads (AMD EPYC).

Then they were found with those settings in the hybrid HSE06, with no U.

```
       N       E                     dE             d eps       ncg     rms          rms(c)
DAV:   1    -0.284125629949E+03   -0.28413E+03   -0.36575E+00  2070   0.156E+01    0.324E+00
DAV:   2    -0.284117578120E+03    0.80518E-02   -0.27514E-01  2880   0.355E+00    0.554E+00
DAV:   3    -0.284115195517E+03    0.23826E-02   -0.39876E-02  2760   0.167E+00    0.453E+00
DAV:   4    -0.284115397767E+03   -0.20225E-03   -0.42851E-03  1890   0.420E-01    0.348E+00
DAV:   5    -0.284113725789E+03    0.16720E-02   -0.20200E-03  1500   0.516E-01    0.264E+00
DAV:   6    -0.284113164980E+03    0.56081E-03   -0.11069E-03  1080   0.274E-01    0.201E+00
DAV:   7    -0.284112946248E+03    0.21873E-03   -0.13133E-03  1230   0.239E-01    0.155E+00
DAV:   8    -0.284112847808E+03    0.98441E-04   -0.74986E-04  1080   0.197E-01    0.118E+00
DAV:   9    -0.284112828278E+03    0.19529E-04   -0.61505E-04  1080   0.204E-01    0.900E-01
DAV:  10    -0.284112844378E+03   -0.16100E-04   -0.56709E-04  1140   0.197E-01    0.688E-01
DAV:  11    -0.284112887862E+03   -0.43484E-04   -0.58797E-04  1200   0.187E-01    0.527E-01
DAV:  12    -0.284112921638E+03   -0.33776E-04   -0.36864E-04  1020   0.157E-01    0.406E-01
DAV:  13    -0.284112950482E+03   -0.28844E-04   -0.29619E-04   990   0.150E-01    0.312E-01
DAV:  14    -0.284112973732E+03   -0.23250E-04   -0.23518E-04   930   0.129E-01
   1 F= -.28411297E+03 E0= -.28411297E+03  d E =-.224189E-13  mag=     5.0000
```

```
* Integrated atomic properties
# Integrable properties 1 to 4
# Id   cp   ncp   Name  Z   mult     Volume            Pop             Lap          electrons
  1    1    1      F    9   --   9.87707022E+01  9.69996363E+00  2.44296622E-01  7.63604550E+00
  2    2    2      F    9   --   9.24570824E+01  9.62535663E+00 -2.31435446E+01  7.65784805E+00
  3    3    3      F    9   --   1.04191269E+02  9.51711908E+00  1.51907025E+01  7.59707479E+00
  4    4    4      F    9   --   9.77579223E+01  9.53055149E+00 -4.70002802E-01  7.60353780E+00
  5    5    5      F    9   --   9.42276135E+01  9.65548142E+00 -8.17018341E-01  7.68750332E+00
  6    6    5      F    9   --   9.42276432E+01  9.65548242E+00 -8.16931186E-01  7.68750430E+00
  7    7    6      F    9   --   1.01041420E+02  9.75010556E+00 -1.37576067E+00  7.65378831E+00
  8    8    7      F    9   --   9.14618149E+01  9.86260679E+00  7.17886050E+00  7.75610496E+00
  9    9    8      F    9   --   1.04498424E+02  9.59383010E+00 -1.39943620E+01  7.69941751E+00
  10   10   6      F    9   --   1.01041446E+02  9.75010604E+00 -1.37600550E+00  7.65378860E+00
  11   11   9      F    9   --   1.05397934E+02  9.63605552E+00 -2.24381272E-01  7.68187577E+00
  12   12   10     F    9   --   8.65364550E+01  9.91456286E+00 -2.96574715E+00  7.75633815E+00
  13   13   4      F    9   --   9.77579916E+01  9.53055203E+00 -4.69992394E-01  7.60353848E+00
  14   14   8      F    9   --   1.04498437E+02  9.59383109E+00 -1.39930982E+01  7.69941769E+00
  15   15   1      F    9   --   9.87707215E+01  9.69996472E+00  2.44256006E-01  7.63604668E+00
  16   16   11     F    9   --   9.52162842E+01  9.67937820E+00  1.22774316E+00  7.72602836E+00
  17   17   7      F    9   --   9.14617995E+01  9.86260587E+00  7.17893465E+00  7.75610417E+00
  18   18   2      F    9   --   9.24570958E+01  9.62535767E+00 -2.31444252E+01  7.65784784E+00
  19   19   9      F    9   --   1.05397956E+02  9.63605649E+00 -2.24430322E-01  7.68187689E+00
  20   20   3      F    9   --   1.04191282E+02  9.51711853E+00  1.51910341E+01  7.59707407E+00
  21   21   12     F    9   --   1.02944592E+02  9.86597821E+00 -8.91692347E-01  7.69021824E+00
  22   22   11     F    9   --   9.52163555E+01  9.67938047E+00  1.22766199E+00  7.72603156E+00
  23   23   13     F    9   --   9.29557230E+01  9.74611925E+00 -1.77822101E+01  7.71607953E+00
  24   24   10     F    9   --   8.65364361E+01  9.91456269E+00 -2.96565416E+00  7.75633823E+00
  25   25   12     F    9   --   1.02944582E+02  9.86597808E+00 -8.91555693E-01  7.69021752E+00
  26   26   13     F    9   --   9.29557056E+01  9.74611830E+00 -1.77808820E+01  7.71607957E+00
  27   27   14     V    23  --   4.41974649E+01  2.09820698E+01  4.84542377E+00  1.05276039E+01
  28   28   15     V    23  --   4.42174410E+01  1.97070632E+01 -7.94823914E-01  1.05236398E+01
  29   29   15     V    23  --   4.42174376E+01  1.97070623E+01 -7.94819716E-01  1.05236402E+01
  30   30   14     V    23  --   4.41974395E+01  2.09820683E+01  4.84535853E+00  1.05276032E+01
  31   31   16     V    23  --   4.39232897E+01  5.14261660E+01  4.75914902E+00  1.05216765E+01
  32   32   17     Sr   38  --   1.13354797E+02  3.46473642E+01  2.92708965E+00  8.21598693E+00
  33   33   18     Sr   38  --   1.14255925E+02  2.33462668E+02  5.69297204E+01  8.22013475E+00
  34   34   17     Sr   38  --   1.13354883E+02  3.46473720E+01  2.92710667E+00  8.21599346E+00
------------------------------------------------------------------------------------------------
  Sum                            3.09663337E+03  6.87716057E+02 -1.47534873E-10  2.77000005E+02
```

The error bar is the root of the sum of the squares of the two changes in each element's mean. It covers the settings and the choice between these two functionals, and not the choice of how to divide space.

| Element | First run (e) | Lighter settings (e) | HSE06 (e) | ± |
| --- | --- | --- | --- | --- |
| Sr | +1.773 | +1.772 | +1.783 | 0.011 |
| V | +2.522 | +2.513 | +2.475 | 0.039 |
| F | -0.689 | -0.688 | -0.682 | 0.006 |

Hirshfeld's rule divides space otherwise. It shares the density at each point among the atoms in proportion to their free, neutral densities, and usually gives smaller charges. Here it was applied to the smooth valence density of the first run.

```
* Integrated atomic properties
# Integrable properties 1 to 4
# Id   cp   ncp   Name  Z   mult     Volume            Pop             Lap          electrons
  1    1    1      F    9   --   6.56482203E+01  9.14684178E+00 -2.07872169E+00  7.15632097E+00
  2    2    2      F    9   --   6.31805534E+01  9.19773054E+00 -2.10428420E+00  7.17082968E+00
  3    3    3      F    9   --   7.24083876E+01  9.13991425E+00 -1.67793491E+00  7.18661471E+00
  4    4    4      F    9   --   6.73602820E+01  9.25699773E+00 -1.93643091E+00  7.15780353E+00
  5    5    5      F    9   --   6.21883417E+01  9.22037519E+00 -2.18362421E+00  7.17843388E+00
  6    6    5      F    9   --   6.21883417E+01  9.22037519E+00 -2.18362421E+00  7.17843388E+00
  7    7    6      F    9   --   6.75736463E+01  9.20802657E+00 -2.01539531E+00  7.18449695E+00
  8    8    7      F    9   --   5.99173050E+01  9.22797325E+00 -2.30303891E+00  7.21503547E+00
  9    9    8      F    9   --   6.52087400E+01  9.20580202E+00 -2.11485533E+00  7.20615177E+00
  10   10   6      F    9   --   6.75736463E+01  9.20802657E+00 -2.01539531E+00  7.18449695E+00
  11   11   9      F    9   --   6.64334739E+01  9.18372152E+00 -2.09041741E+00  7.19470596E+00
  12   12   10     F    9   --   5.65519008E+01  9.14136274E+00 -2.43864421E+00  7.17973826E+00
  13   13   4      F    9   --   6.73602820E+01  9.25699773E+00 -1.93643091E+00  7.15780353E+00
  14   14   8      F    9   --   6.52087400E+01  9.20580202E+00 -2.11485533E+00  7.20615177E+00
  15   15   1      F    9   --   6.56482203E+01  9.14684178E+00 -2.07872169E+00  7.15632097E+00
  16   16   11     F    9   --   6.40628722E+01  9.26568535E+00 -2.05642167E+00  7.24269583E+00
  17   17   7      F    9   --   5.99173050E+01  9.22797325E+00 -2.30303891E+00  7.21503547E+00
  18   18   2      F    9   --   6.31805534E+01  9.19773054E+00 -2.10428420E+00  7.17082968E+00
  19   19   9      F    9   --   6.64334739E+01  9.18372152E+00 -2.09041741E+00  7.19470596E+00
  20   20   3      F    9   --   7.24083876E+01  9.13991425E+00 -1.67793491E+00  7.18661471E+00
  21   21   12     F    9   --   6.57248911E+01  9.18888522E+00 -2.06858740E+00  7.20781895E+00
  22   22   11     F    9   --   6.40628722E+01  9.26568535E+00 -2.05642167E+00  7.24269583E+00
  23   23   13     F    9   --   6.04739562E+01  9.13628301E+00 -2.28988169E+00  7.17184879E+00
  24   24   10     F    9   --   5.65519008E+01  9.14136274E+00 -2.43864421E+00  7.17973826E+00
  25   25   12     F    9   --   6.57248911E+01  9.18888522E+00 -2.06858740E+00  7.20781895E+00
  26   26   13     F    9   --   6.04739562E+01  9.13628301E+00 -2.28988169E+00  7.17184879E+00
  27   27   14     V    23  --   1.37057448E+02  2.19775548E+01  7.16754026E+00  1.22927260E+01
  28   28   15     V    23  --   1.49445730E+02  2.18207922E+01  7.27847970E+00  1.22915634E+01
  29   29   15     V    23  --   1.49445730E+02  2.18207922E+01  7.27847970E+00  1.22915634E+01
  30   30   14     V    23  --   1.37057448E+02  2.19775548E+01  7.16754026E+00  1.22927260E+01
  31   31   16     V    23  --   1.51930015E+02  3.81487315E+01  7.30044433E+00  1.23252529E+01
  32   32   17     Sr   38  --   2.29956617E+02  3.60662203E+01  6.23092960E+00  9.54432732E+00
  33   33   18     Sr   38  --   2.38318618E+02  1.41886853E+02  6.06213228E+00  9.51253186E+00
  34   34   17     Sr   38  --   2.29956617E+02  3.60662203E+01  6.23092960E+00  9.54432732E+00
------------------------------------------------------------------------------------------------
  Sum                            3.09663337E+03  5.78803917E+02 -7.54059926E-10  2.77000008E+02
```

critic2 took 7.9 s, reading the grids included, with 16 threads (Intel(R) Xeon(R) Processor).

| Element | Valence | Mean N | Hirshfeld charge (e) | Bader charge (e) |
| --- | --- | --- | --- | --- |
| Sr | 10 | 9.534 | +0.466 | +1.773 |
| V | 13 | 12.299 | +0.701 | +2.522 |
| F | 7 | 7.189 | -0.189 | -0.689 |

The nominal charges are oxidation states that were assumed with the composition, and not calculated, so they need not be this structure's. Against them the mean Bader charges are Sr +1.77 for +2 (89%), V +2.52 for +4 (63%) and F -0.69 for -1 (69%).

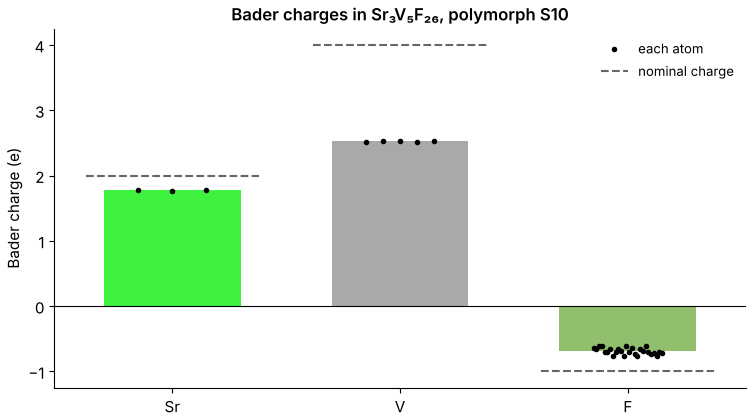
The Bader charge of each atom (dots) and each element's mean (bars), with the assumed nominal charges (dashed).

Neighbours are pairs with no third atom in the sphere that they span, and within 1.2 times either atom's nearest distance, with each distance scaled by the two covalent radii. A contact with under a fifth of the density of the densest one between the same elements is left out, as is one whose line dips twice. Along each pair's straight line the density of all electrons was interpolated, and its least value found. That lies close to the bond critical point of an unbent bond. It is low where closed shells touch, and higher where electrons are shared. Its place divides the distance into two radii.

| Pair | Distance (Å) | In the cell | Least density (e/Å³) | First radius (Å) | Second radius (Å) |
| --- | --- | --- | --- | --- | --- |
| V3–F3 | 1.746 | 2 | 1.110 | 0.89 | 0.86 |
| V2–F4 | 1.747 | 2 | 1.101 | 0.89 | 0.86 |
| V1–F1 | 1.765 | 2 | 1.035 | 0.90 | 0.86 |
| V2–F6 | 1.796 | 2 | 0.960 | 0.92 | 0.88 |
| V1–F2 | 1.797 | 2 | 0.958 | 0.92 | 0.88 |
| V2–F9 | 1.808 | 2 | 0.890 | 0.90 | 0.90 |
| V2–F12 | 1.814 | 2 | 0.872 | 0.91 | 0.91 |
| V1–F5 | 1.819 | 2 | 0.869 | 0.91 | 0.91 |
| V1–F8 | 1.830 | 2 | 0.839 | 0.92 | 0.92 |
| V3–F11 | 1.862 | 2 | 0.758 | 0.93 | 0.93 |
| V1–F7 | 1.915 | 2 | 0.664 | 0.96 | 0.96 |
| V3–F13 | 1.937 | 2 | 0.586 | 0.97 | 0.97 |
| V2–F13 | 1.953 | 2 | 0.579 | 0.98 | 0.98 |
| V1–F10 | 1.990 | 2 | 0.514 | 0.98 | 1.01 |
| V2–F10 | 2.012 | 2 | 0.480 | 0.99 | 1.03 |
| Sr1–F11 | 2.340 | 2 | 0.294 | 1.24 | 1.10 |
| Sr1–F12 | 2.429 | 2 | 0.230 | 1.29 | 1.14 |
| Sr2–F8 | 2.439 | 2 | 0.228 | 1.29 | 1.15 |
| Sr1–F9 | 2.464 | 2 | 0.210 | 1.31 | 1.16 |
| Sr2–F2 | 2.503 | 2 | 0.198 | 1.33 | 1.18 |
| Sr2–F6 | 2.536 | 2 | 0.185 | 1.34 | 1.19 |
| Sr1–F7 | 2.562 | 2 | 0.177 | 1.36 | 1.20 |
| Sr1–F7 | 2.580 | 2 | 0.162 | 1.37 | 1.21 |
| Sr2–F10 | 2.590 | 2 | 0.164 | 1.37 | 1.22 |
| Sr1–F1 | 2.627 | 2 | 0.139 | 1.39 | 1.23 |
| Sr1–F5 | 2.646 | 2 | 0.135 | 1.40 | 1.24 |

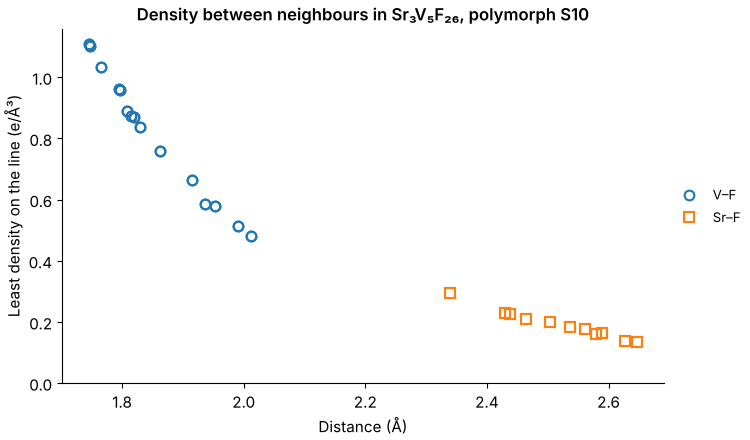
The least electron density on the straight line between each pair of neighbours, against their distance.

This is the density in e/Å³ along the densest contact of each pair of elements, against the share of the way from the first atom to the second.

| Share | V–F, 1.75 Å | Sr–F, 2.34 Å |
| --- | --- | --- |
| 0.15 | 19.9 | 23.3 |
| 0.20 | 12.7 | 6.22 |
| 0.25 | 9.11 | 3.35 |
| 0.30 | 5.68 | 2.16 |
| 0.35 | 3.31 | 1.32 |
| 0.40 | 1.97 | 0.768 |
| 0.45 | 1.32 | 0.458 |
| 0.50 | 1.11 | 0.317 |
| 0.55 | 1.21 | 0.301 |
| 0.60 | 1.58 | 0.397 |
| 0.65 | 2.26 | 0.647 |
| 0.70 | 3.38 | 1.17 |
| 0.75 | 5.14 | 2.2 |
| 0.80 | 7.67 | 4.15 |
| 0.85 | 10.9 | 7.53 |

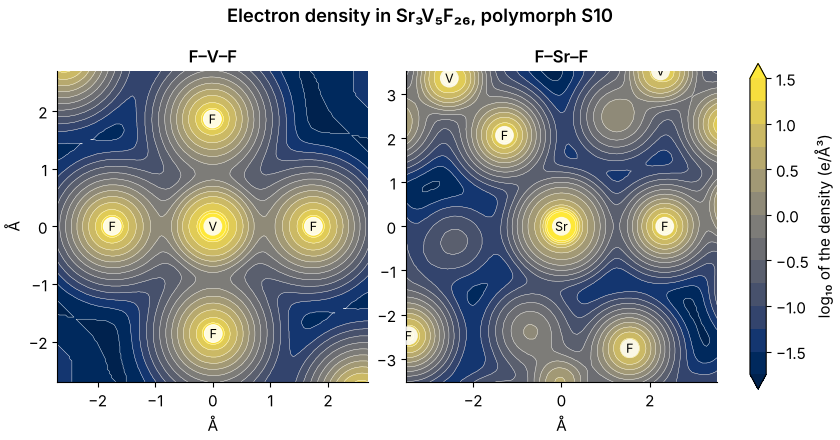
The density of all electrons in planes through F–V–F and F–Sr–F, with contours a quarter of a decade apart. Atoms within 0.35 Å of a plane are labelled.

The electron localisation function, ELF, is near 1 where electrons pair, 0.5 in a uniform gas, and near 0 between closed shells. It was found from the smooth valence orbitals, as the mean of the two spins', on a grid of 30×60×64 points, so it is only qualitative near a nucleus, and means nothing inside the cores. These are its values along the same lines.

| Share | V–F | Sr–F |
| --- | --- | --- |
| 0.25 | 0.80 | 0.87 |
| 0.30 | 0.79 | 0.88 |
| 0.35 | 0.67 | 0.84 |
| 0.40 | 0.44 | 0.67 |
| 0.45 | 0.24 | 0.30 |
| 0.50 | 0.20 | 0.09 |
| 0.55 | 0.36 | 0.09 |
| 0.60 | 0.59 | 0.24 |
| 0.65 | 0.76 | 0.56 |
| 0.70 | 0.81 | 0.77 |
| 0.75 | 0.78 | 0.82 |

| Pair | Mean ELF where the density is least |
| --- | --- |
| V–F | 0.16 |
| Sr–F | 0.05 |

Its maxima above 0.6 that lie over 0.45 Å from every nucleus mark bonding pairs, lone pairs, or the closed outer shell of an anion or a cation. One this close to a heavy atom can lie inside its core. In a void with almost no density the function is unreliable. Those over 0.5 Å beyond the nearest atom's covalent radius aren't listed. This is the highest beside each site.

| Nearest site | ELF | Fractional position | Distance (Å) | Next nearest | Its distance (Å) |
| --- | --- | --- | --- | --- | --- |
| Sr1 | 0.90 | 0.167 0.817 0.625 | 0.71 | F12 | 2.13 |
| Sr2 | 0.89 | 0.133 0.483 0.000 | 0.73 | F8 | 2.09 |
| F13 | 0.86 | 0.300 0.800 0.047 | 0.55 | V3 | 2.18 |
| F10 | 0.85 | 0.533 0.333 0.812 | 0.57 | V1 | 2.13 |
| F5 | 0.85 | 0.567 0.317 0.312 | 0.54 | V1 | 2.09 |
| F8 | 0.85 | 0.700 0.400 0.141 | 0.57 | V1 | 2.14 |
| F12 | 0.85 | 0.800 0.100 0.531 | 0.54 | V2 | 2.05 |
| F4 | 0.85 | 0.300 0.083 0.703 | 0.54 | V2 | 2.09 |
| F3 | 0.85 | 0.167 0.117 0.031 | 0.56 | V3 | 2.18 |
| F9 | 0.85 | 0.833 0.933 0.625 | 0.56 | V2 | 2.05 |
| F2 | 0.85 | 0.933 0.633 0.812 | 0.55 | V1 | 2.03 |
| F7 | 0.85 | 0.100 0.567 0.406 | 0.57 | V1 | 2.25 |
| F6 | 0.85 | 0.867 0.750 0.219 | 0.58 | V2 | 2.09 |
| F1 | 0.85 | 0.700 0.717 0.422 | 0.57 | V1 | 2.18 |
| F11 | 0.85 | 0.767 0.183 0.156 | 0.57 | V3 | 2.10 |
| V3 | 0.83 | 0.433 0.950 0.984 | 0.49 | F11 | 1.55 |
| V1 | 0.83 | 0.367 0.533 0.297 | 0.52 | F7 | 1.57 |
| V2 | 0.83 | 0.700 0.167 0.703 | 0.50 | F12 | 1.50 |

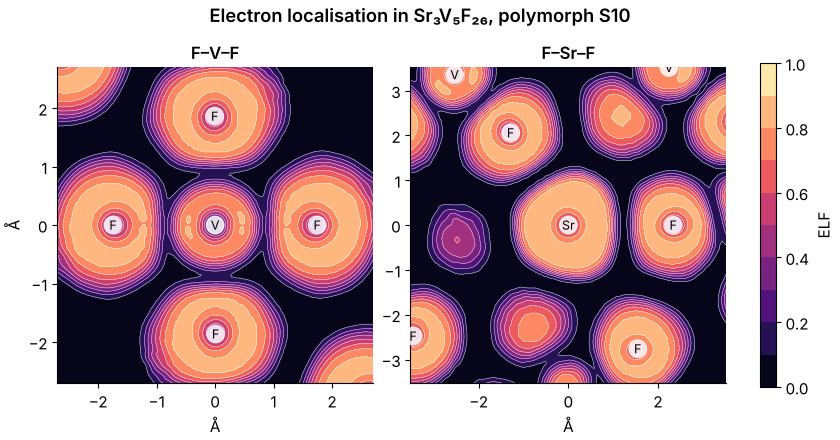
The electron localisation function of the valence electrons in planes through F–V–F and F–Sr–F. Atoms within 0.35 Å of a plane are labelled, and values inside their cores mean nothing. Any specks or ragged edges where the density is low are numerical noise.

VASP averages an electron's electrostatic energy in the smooth density over a small sphere round each nucleus. Between atoms of one element, a lower energy tends to bind the core electrons more tightly. It isn't a core level, which also feels exchange and correlation, and the true shape of the atom's own shells inside its sphere. So calculated core levels can split by more or less. These are VASP's values in eV, with the atoms in order of atomic number.

```
 average (electrostatic) potential at core
       1-121.0985       2-120.8138       3-119.6561       4-120.7685       5-120.5790
       6-120.5790       7-120.6329       8-120.2951       9-120.3972      10-120.6329
      11-120.3853      12-121.1020      13-120.7685      14-120.3972      15-121.0985
      16-119.3726      17-120.2951      18-120.8138      19-120.3853      20-119.6561
      21-120.3427      22-119.3726      23-120.6278      24-121.1020      25-120.3427
      26-120.6278      27-108.0133      28-107.8151      29-107.8151      30-108.0133
      31-106.9800      32 -62.2354      33 -62.6083      34 -62.2354
```

| Site | Energy at the core (eV) | Below the element's mean (eV) | Madelung potential of the Bader charges (V) | Of the nominal charges (V) |
| --- | --- | --- | --- | --- |
| Sr1 | -62.235 | -0.12 | -15.64 | -19.44 |
| Sr2 | -62.608 | +0.25 | -14.73 | -17.49 |
| V1 | -108.013 | +0.29 | -24.99 | -38.38 |
| V2 | -107.815 | +0.09 | -25.42 | -38.88 |
| V3 | -106.980 | -0.75 | -26.52 | -40.20 |
| F1 | -121.099 | +0.63 | +8.96 | +13.93 |
| F2 | -120.814 | +0.35 | +8.81 | +13.40 |
| F3 | -119.656 | -0.81 | +6.32 | +11.42 |
| F4 | -120.769 | +0.30 | +7.86 | +13.03 |
| F5 | -120.579 | +0.11 | +9.29 | +13.35 |
| F6 | -120.633 | +0.17 | +8.59 | +13.56 |
| F7 | -120.295 | -0.17 | +10.26 | +13.73 |
| F8 | -120.397 | -0.07 | +9.32 | +13.70 |
| F9 | -120.385 | -0.08 | +8.73 | +12.66 |
| F10 | -121.102 | +0.63 | +11.57 | +17.17 |
| F11 | -119.373 | -1.09 | +8.42 | +11.95 |
| F12 | -120.343 | -0.12 | +9.06 | +13.16 |
| F13 | -120.628 | +0.16 | +10.21 | +16.09 |

The Madelung potentials are Ewald sums over point charges at the other nuclei. A higher one binds electrons more tightly, but it leaves out the atom's own charge and the shapes of its neighbours, so it need not follow small shifts. Their energy, E = ½ Σ qV, is -8.32 eV per atom with the Bader charges and -18.32 with the nominal ones.

## Thermal conductivity of the lattice of polymorph S10

The phonons here are calculated in the learned interatomic potential that was used for the structure search.

Phonons carry heat in two ways. Each mode travels as a particle until it is scattered, which gives κ = Σ c·v·v·τ/V from its heat capacity c, group velocity v and lifetime τ. Where branches lie closer together than their widths, heat also passes between them like a wave. That second part, the coherence, comes from the terms of the Green–Kubo formula that join two different branches at one wave vector, each weighted by a Lorentzian of their difference in frequency with the sum of their widths. It is negligible in simple crystals, but its share grows with temperature, and it can dominate in large or soft cells. Both need the modes' widths, and so the cubic part of the energy.

### Polymorph S10

The structure (34 atoms in the primitive cell) is at rest in the potential, and its harmonic constants come from a supercell of 2992 atoms.

#### How anharmonic it is

Six supercells were drawn at each temperature from the harmonic phonons' own distribution of displacements, with zero-point motion and without modes under 0.3 THz. The measure is the rms of the force that the harmonic constants miss, over the rms of the whole force. The test's supercell is smaller than the phonons', and has harmonic constants of its own. Perturbation theory is taken here to be rough where that passes 0.4.

| T (K) | All atoms | F | V | Sr |
| --- | --- | --- | --- | --- |
| 100 | 0.206 | 0.211 | 0.197 | 0.259 |
| 300 | 0.333 | 0.365 | 0.272 | 0.460 |
| 600 | 0.496 | 0.536 | 0.408 | 0.572 |

#### Third-order force constants

Each atom of the primitive cell was moved by ±0.03 Å along each axis, together with each atom within 5.29 Å of it, in a supercell of 170 atoms. That took 58,176 supercells. From the force F on a third atom, Φ = −[F(+,+) − F(+,−) − F(−,+) + F(−,−)]/(4h²), where h is the step. The constants were kept for the 37,564 ordered sets of three atoms, the first in the primitive cell, that all lie within that range of one another. They should not depend on the order of the three, and averaging over the orders changed them by 0.35%. They should also sum to zero over any one atom, since moving the whole crystal costs nothing. The cut-off breaks that rule slightly, and restoring it changed them by 0.85%.

#### Widths

A mode decays into two others, or merges with one, at a rate given by the golden rule, and its width is that rate over 2π. The sum runs over a mesh of 160 wave vectors, of which 82 are distinct, with tetrahedra for the conservation of energy. Natural isotopes add a width that doesn't depend on temperature. Widths here are full widths in THz, and a lifetime is τ = 1/(2π × width). These are the optical modes at Γ. The rule fails for a mode that is wider than its frequency, and overstates the isotopes' width in a flat branch. No separate long-range electric term is added to the phonons, so the splitting of longitudinal from transverse optical modes is missing at Γ and rough near it.

| Mode | THz | Width at 100 K | 300 K | 600 K | From isotopes | Lifetime at 300 K (ps) |
| --- | --- | --- | --- | --- | --- | --- |
| 4 | 1.04 | 0.0433 | 0.1469 | 0.2986 | 0.0000 | 1.08 |
| 5 | 1.35 | 0.0543 | 0.1788 | 0.3616 | 0.0000 | 0.890 |
| 6 | 1.45 | 0.0508 | 0.1726 | 0.3505 | 0.0000 | 0.922 |
| 7 | 1.64 | 0.0495 | 0.1731 | 0.3527 | 0.0000 | 0.920 |
| 8 | 1.79 | 0.0375 | 0.1308 | 0.2668 | 0.0000 | 1.22 |
| 9 | 1.97 | 0.0705 | 0.2415 | 0.4908 | 0.0000 | 0.659 |
| 10 | 2.17 | 0.0534 | 0.1817 | 0.3688 | 0.0000 | 0.876 |
| 11 | 2.40 | 0.1167 | 0.3833 | 0.7753 | 0.0001 | 0.415 |
| 12 | 2.43 | 0.0385 | 0.1352 | 0.2762 | 0.0001 | 1.18 |
| 13 | 2.57 | 0.1182 | 0.3840 | 0.7768 | 0.0001 | 0.414 |
| 14 | 2.65 | 0.0581 | 0.1985 | 0.4045 | 0.0000 | 0.802 |
| 15 | 2.70 | 0.0670 | 0.2266 | 0.4627 | 0.0001 | 0.702 |
| 16 | 2.82 | 0.0767 | 0.2601 | 0.5288 | 0.0001 | 0.612 |
| 17 | 2.94 | 0.0909 | 0.3085 | 0.6264 | 0.0000 | 0.516 |
| 18 | 3.28 | 0.0969 | 0.3159 | 0.6391 | 0.0000 | 0.504 |
| 19 | 3.30 | 0.0649 | 0.2220 | 0.4537 | 0.0001 | 0.717 |
| 20 | 3.52 | 0.1161 | 0.3784 | 0.7660 | 0.0000 | 0.421 |
| 21 | 3.56 | 0.0739 | 0.2471 | 0.5029 | 0.0001 | 0.644 |
| 22 | 3.67 | 0.0796 | 0.2629 | 0.5334 | 0.0000 | 0.605 |
| 23 | 3.81 | 0.0815 | 0.2846 | 0.5845 | 0.0000 | 0.559 |
| 24 | 3.85 | 0.1101 | 0.3535 | 0.7176 | 0.0003 | 0.450 |
| 25 | 3.94 | 0.1289 | 0.4196 | 0.8505 | 0.0001 | 0.379 |
| 26 | 3.94 | 0.1122 | 0.3590 | 0.7262 | 0.0001 | 0.443 |
| 27 | 3.98 | 0.1264 | 0.4143 | 0.8412 | 0.0001 | 0.384 |
| 28 | 4.27 | 0.1128 | 0.3624 | 0.7351 | 0.0001 | 0.439 |
| 29 | 4.44 | 0.0895 | 0.3023 | 0.6166 | 0.0001 | 0.526 |
| 30 | 4.52 | 0.0928 | 0.2991 | 0.6065 | 0.0001 | 0.532 |
| 31 | 4.63 | 0.0919 | 0.3012 | 0.6118 | 0.0001 | 0.528 |
| 32 | 4.67 | 0.1359 | 0.4274 | 0.8629 | 0.0004 | 0.372 |
| 33 | 4.76 | 0.1087 | 0.3548 | 0.7217 | 0.0005 | 0.448 |
| 34 | 4.78 | 0.1004 | 0.3238 | 0.6570 | 0.0000 | 0.492 |
| 35 | 4.79 | 0.1078 | 0.3445 | 0.6977 | 0.0002 | 0.462 |
| 36 | 5.09 | 0.1209 | 0.3900 | 0.7921 | 0.0000 | 0.408 |
| 37 | 5.14 | 0.1130 | 0.3804 | 0.7979 | 0.0001 | 0.418 |
| 38 | 5.43 | 0.1149 | 0.3827 | 0.7792 | 0.0000 | 0.416 |
| 39 | 5.52 | 0.1354 | 0.4202 | 0.8501 | 0.0000 | 0.379 |
| 40 | 5.52 | 0.1172 | 0.3749 | 0.7624 | 0.0001 | 0.424 |
| 41 | 5.80 | 0.1010 | 0.3232 | 0.6573 | 0.0000 | 0.492 |
| 42 | 6.00 | 0.1338 | 0.4060 | 0.8180 | 0.0000 | 0.392 |
| 43 | 6.16 | 0.0790 | 0.2471 | 0.5012 | 0.0000 | 0.644 |
| 44 | 6.40 | 0.0931 | 0.2906 | 0.5879 | 0.0000 | 0.548 |
| 45 | 6.67 | 0.0891 | 0.2664 | 0.5366 | 0.0000 | 0.597 |
| 46 | 6.70 | 0.0893 | 0.2677 | 0.5393 | 0.0000 | 0.594 |
| 47 | 6.99 | 0.1153 | 0.3532 | 0.7145 | 0.0000 | 0.451 |
| 48 | 7.11 | 0.1561 | 0.4631 | 0.9323 | 0.0000 | 0.344 |
| 49 | 7.29 | 0.1517 | 0.4459 | 0.8967 | 0.0000 | 0.357 |
| 50 | 7.31 | 0.1484 | 0.4414 | 0.8898 | 0.0000 | 0.361 |
| 51 | 7.46 | 0.0945 | 0.2792 | 0.5634 | 0.0000 | 0.570 |
| 52 | 7.65 | 0.0944 | 0.2763 | 0.5546 | 0.0000 | 0.576 |
| 53 | 8.11 | 0.1144 | 0.3206 | 0.6411 | 0.0000 | 0.497 |
| 54 | 8.23 | 0.0980 | 0.2634 | 0.5240 | 0.0001 | 0.604 |
| 55 | 8.37 | 0.0927 | 0.2567 | 0.5126 | 0.0000 | 0.620 |
| 56 | 8.39 | 0.1243 | 0.3261 | 0.6459 | 0.0000 | 0.488 |
| 57 | 8.39 | 0.1136 | 0.3100 | 0.6176 | 0.0000 | 0.513 |
| 58 | 8.50 | 0.1312 | 0.3450 | 0.6835 | 0.0000 | 0.461 |
| 59 | 8.78 | 0.1163 | 0.3030 | 0.6004 | 0.0000 | 0.525 |
| 60 | 8.83 | 0.0852 | 0.2304 | 0.4598 | 0.0000 | 0.691 |
| 61 | 8.90 | 0.1206 | 0.3200 | 0.6367 | 0.0000 | 0.497 |
| 62 | 8.93 | 0.0781 | 0.2206 | 0.4431 | 0.0000 | 0.721 |
| 63 | 9.18 | 0.1345 | 0.3701 | 0.7395 | 0.0000 | 0.430 |
| 64 | 9.28 | 0.1146 | 0.3003 | 0.5965 | 0.0000 | 0.530 |
| 65 | 9.36 | 0.0985 | 0.2676 | 0.5352 | 0.0000 | 0.595 |
| 66 | 9.43 | 0.1613 | 0.4283 | 0.8526 | 0.0000 | 0.372 |
| 67 | 9.57 | 0.1375 | 0.3773 | 0.7535 | 0.0000 | 0.422 |
| 68 | 9.87 | 0.1212 | 0.3460 | 0.7004 | 0.0000 | 0.460 |
| 69 | 9.94 | 0.1321 | 0.3456 | 0.6883 | 0.0000 | 0.460 |
| 70 | 10.16 | 0.1264 | 0.3212 | 0.6378 | 0.0001 | 0.495 |
| 71 | 10.41 | 0.1437 | 0.4040 | 0.8118 | 0.0000 | 0.394 |
| 72 | 10.45 | 0.1565 | 0.4213 | 0.8414 | 0.0000 | 0.378 |
| 73 | 10.64 | 0.1319 | 0.3661 | 0.7360 | 0.0000 | 0.435 |
| 74 | 10.78 | 0.1257 | 0.3609 | 0.7297 | 0.0000 | 0.441 |
| 75 | 11.60 | 0.1798 | 0.5021 | 1.0124 | 0.0000 | 0.317 |
| 76 | 12.53 | 0.1616 | 0.4805 | 0.9810 | 0.0000 | 0.331 |
| 77 | 13.64 | 0.1771 | 0.4244 | 0.8325 | 0.0000 | 0.375 |
| 78 | 14.26 | 0.2546 | 0.5972 | 1.1710 | 0.0000 | 0.267 |
| 79 | 14.30 | 0.2253 | 0.5283 | 1.0354 | 0.0000 | 0.301 |
| 80 | 14.51 | 0.1755 | 0.3828 | 0.7396 | 0.0000 | 0.416 |
| 81 | 15.29 | 0.2282 | 0.5691 | 1.1319 | 0.0000 | 0.280 |
| 82 | 15.62 | 0.2496 | 0.6381 | 1.2784 | 0.0000 | 0.249 |
| 83 | 16.81 | 0.1550 | 0.3848 | 0.7612 | 0.0000 | 0.414 |
| 84 | 17.12 | 0.1244 | 0.2945 | 0.5770 | 0.0000 | 0.540 |
| 85 | 17.35 | 0.0647 | 0.1879 | 0.3816 | 0.0000 | 0.847 |
| 86 | 17.49 | 0.1229 | 0.3253 | 0.6466 | 0.0000 | 0.489 |
| 87 | 17.94 | 0.1158 | 0.3224 | 0.6484 | 0.0000 | 0.494 |
| 88 | 18.04 | 0.0809 | 0.2374 | 0.4808 | 0.0000 | 0.670 |
| 89 | 18.41 | 0.1491 | 0.3189 | 0.6095 | 0.0000 | 0.499 |
| 90 | 18.51 | 0.0877 | 0.2158 | 0.4245 | 0.0000 | 0.737 |
| 91 | 19.23 | 0.1592 | 0.3829 | 0.7444 | 0.0000 | 0.416 |
| 92 | 19.41 | 0.1185 | 0.3031 | 0.5965 | 0.0000 | 0.525 |
| 93 | 19.84 | 0.1455 | 0.3159 | 0.6016 | 0.0000 | 0.504 |
| 94 | 20.05 | 0.1128 | 0.2700 | 0.5235 | 0.0000 | 0.589 |
| 95 | 20.07 | 0.1171 | 0.2705 | 0.5207 | 0.0000 | 0.588 |
| 96 | 20.20 | 0.2100 | 0.4127 | 0.7674 | 0.0000 | 0.386 |
| 97 | 20.87 | 0.2567 | 0.4656 | 0.8493 | 0.0000 | 0.342 |
| 98 | 21.09 | 0.1905 | 0.4419 | 0.8512 | 0.0000 | 0.360 |
| 99 | 21.24 | 0.2145 | 0.4991 | 0.9632 | 0.0000 | 0.319 |
| 100 | 21.91 | 0.2335 | 0.5304 | 1.0175 | 0.0000 | 0.300 |
| 101 | 22.79 | 0.1812 | 0.3406 | 0.6230 | 0.0000 | 0.467 |
| 102 | 23.27 | 0.0796 | 0.1431 | 0.2589 | 0.0000 | 1.11 |

Over the whole mesh at 300 K, with the branches numbered by frequency and the means weighted by heat capacity:

| Branch | Mean THz | Heat capacity (kJ/(m³ K)) | Mean speed (km/s) | Mean width (THz) | Particle conductivity (mW/(m K)) |
| --- | --- | --- | --- | --- | --- |
| 1 | 0.83 | 29.6 | 1.380 | 0.1133 | 50.0 |
| 2 | 1.07 | 29.6 | 1.253 | 0.1212 | 43.4 |
| 3 | 1.29 | 29.5 | 0.973 | 0.1379 | 24.6 |
| 4 | 1.45 | 29.7 | 0.862 | 0.1562 | 11.0 |
| 5 | 1.60 | 29.7 | 0.765 | 0.1612 | 7.9 |
| 6 | 1.75 | 29.6 | 0.754 | 0.1666 | 7.3 |
| 7 | 1.89 | 29.6 | 0.753 | 0.1797 | 6.4 |
| 8 | 2.01 | 29.6 | 0.626 | 0.1870 | 4.6 |
| 9 | 2.11 | 29.6 | 0.619 | 0.1918 | 4.3 |
| 10 | 2.22 | 29.5 | 0.583 | 0.2055 | 3.4 |
| 11 | 2.32 | 29.5 | 0.681 | 0.2132 | 4.9 |
| 12 | 2.47 | 29.5 | 0.651 | 0.2149 | 3.8 |
| 13 | 2.59 | 29.4 | 0.738 | 0.2254 | 4.8 |
| 14 | 2.72 | 29.4 | 0.611 | 0.2433 | 3.0 |
| 15 | 2.83 | 29.3 | 0.651 | 0.2575 | 3.5 |
| 16 | 2.95 | 29.3 | 0.667 | 0.2701 | 3.2 |
| 17 | 3.06 | 29.2 | 0.636 | 0.2735 | 2.8 |
| 18 | 3.20 | 29.2 | 0.572 | 0.2863 | 2.3 |
| 19 | 3.30 | 29.2 | 0.534 | 0.3000 | 1.9 |
| 20 | 3.40 | 29.1 | 0.513 | 0.3003 | 1.7 |
| 21 | 3.49 | 29.1 | 0.550 | 0.3046 | 2.1 |
| 22 | 3.61 | 29.0 | 0.641 | 0.3006 | 2.5 |
| 23 | 3.72 | 29.0 | 0.554 | 0.3142 | 1.8 |
| 24 | 3.83 | 28.9 | 0.561 | 0.3265 | 1.8 |
| 25 | 3.96 | 28.9 | 0.514 | 0.3389 | 1.5 |
| 26 | 4.07 | 28.8 | 0.474 | 0.3324 | 1.3 |
| 27 | 4.18 | 28.8 | 0.502 | 0.3524 | 1.4 |
| 28 | 4.28 | 28.7 | 0.575 | 0.3641 | 1.8 |
| 29 | 4.38 | 28.6 | 0.571 | 0.3704 | 1.8 |
| 30 | 4.50 | 28.6 | 0.605 | 0.3601 | 1.9 |
| 31 | 4.62 | 28.5 | 0.540 | 0.3591 | 1.5 |
| 32 | 4.74 | 28.4 | 0.463 | 0.3522 | 1.0 |
| 33 | 4.84 | 28.4 | 0.468 | 0.3701 | 1.1 |
| 34 | 4.94 | 28.3 | 0.444 | 0.3685 | 1.0 |
| 35 | 5.04 | 28.3 | 0.531 | 0.3802 | 1.4 |
| 36 | 5.16 | 28.2 | 0.533 | 0.3801 | 1.4 |
| 37 | 5.24 | 28.1 | 0.467 | 0.3821 | 1.2 |
| 38 | 5.36 | 28.1 | 0.452 | 0.3857 | 1.0 |
| 39 | 5.48 | 28.0 | 0.429 | 0.3867 | 0.9 |
| 40 | 5.62 | 27.9 | 0.498 | 0.4234 | 1.0 |
| 41 | 5.79 | 27.8 | 0.371 | 0.4033 | 0.6 |
| 42 | 5.95 | 27.7 | 0.338 | 0.3521 | 0.6 |
| 43 | 6.13 | 27.6 | 0.340 | 0.3145 | 0.7 |
| 44 | 6.33 | 27.4 | 0.322 | 0.3139 | 0.6 |
| 45 | 6.65 | 27.2 | 0.255 | 0.2649 | 0.4 |
| 46 | 6.77 | 27.1 | 0.285 | 0.2798 | 0.5 |
| 47 | 6.92 | 27.0 | 0.312 | 0.3222 | 0.5 |
| 48 | 7.07 | 26.9 | 0.296 | 0.3398 | 0.5 |
| 49 | 7.20 | 26.7 | 0.345 | 0.3509 | 0.7 |
| 50 | 7.31 | 26.7 | 0.219 | 0.4806 | 0.2 |
| 51 | 7.40 | 26.6 | 0.164 | 0.4448 | 0.1 |
| 52 | 7.72 | 26.3 | 0.297 | 0.2890 | 0.5 |
| 53 | 8.02 | 26.1 | 0.306 | 0.3051 | 0.6 |
| 54 | 8.19 | 25.9 | 0.209 | 0.2636 | 0.3 |
| 55 | 8.29 | 25.8 | 0.253 | 0.3104 | 0.4 |
| 56 | 8.35 | 25.8 | 0.297 | 0.2982 | 0.5 |
| 57 | 8.44 | 25.7 | 0.356 | 0.3359 | 0.6 |
| 58 | 8.53 | 25.6 | 0.365 | 0.3460 | 0.7 |
| 59 | 8.64 | 25.5 | 0.372 | 0.3027 | 0.8 |
| 60 | 8.72 | 25.4 | 0.332 | 0.3003 | 0.6 |
| 61 | 8.87 | 25.3 | 0.366 | 0.2793 | 0.8 |
| 62 | 9.01 | 25.2 | 0.378 | 0.2687 | 1.0 |
| 63 | 9.14 | 25.0 | 0.494 | 0.3057 | 1.3 |
| 64 | 9.27 | 24.9 | 0.315 | 0.3229 | 0.5 |
| 65 | 9.40 | 24.8 | 0.385 | 0.3181 | 0.8 |
| 66 | 9.53 | 24.7 | 0.298 | 0.3486 | 0.5 |
| 67 | 9.65 | 24.6 | 0.307 | 0.3224 | 0.6 |
| 68 | 9.90 | 24.3 | 0.217 | 0.3600 | 0.2 |
| 69 | 9.98 | 24.2 | 0.171 | 0.3734 | 0.1 |
| 70 | 10.16 | 24.1 | 0.122 | 0.3063 | 0.1 |
| 71 | 10.37 | 23.8 | 0.370 | 0.3920 | 0.6 |
| 72 | 10.47 | 23.7 | 0.195 | 0.3909 | 0.2 |
| 73 | 10.57 | 23.6 | 0.160 | 0.4036 | 0.1 |
| 74 | 11.00 | 23.2 | 0.506 | 0.4113 | 0.9 |
| 75 | 11.50 | 22.7 | 0.354 | 0.5382 | 0.3 |
| 76 | 12.56 | 21.5 | 0.076 | 0.4652 | 0.0 |
| 77 | 13.69 | 20.3 | 0.140 | 0.4428 | 0.1 |
| 78 | 14.22 | 19.7 | 0.265 | 0.5444 | 0.2 |
| 79 | 14.38 | 19.5 | 0.488 | 0.4884 | 0.7 |
| 80 | 14.77 | 19.1 | 0.546 | 0.4005 | 0.9 |
| 81 | 15.33 | 18.5 | 0.440 | 0.5802 | 0.4 |
| 82 | 15.67 | 18.1 | 0.192 | 0.6661 | 0.1 |
| 83 | 16.75 | 16.9 | 0.195 | 0.3974 | 0.1 |
| 84 | 17.15 | 16.5 | 0.354 | 0.2460 | 0.6 |
| 85 | 17.64 | 16.0 | 0.836 | 0.2646 | 2.9 |
| 86 | 17.87 | 15.7 | 0.780 | 0.2750 | 2.4 |
| 87 | 18.21 | 15.4 | 0.663 | 0.2816 | 1.6 |
| 88 | 18.36 | 15.2 | 0.731 | 0.2790 | 2.0 |
| 89 | 18.56 | 15.0 | 0.717 | 0.2750 | 1.8 |
| 90 | 18.81 | 14.7 | 0.979 | 0.3114 | 3.6 |
| 91 | 19.12 | 14.4 | 0.832 | 0.3117 | 2.2 |
| 92 | 19.43 | 14.1 | 0.928 | 0.3261 | 2.4 |
| 93 | 19.70 | 13.8 | 0.377 | 0.2614 | 0.5 |
| 94 | 19.90 | 13.6 | 0.674 | 0.2988 | 1.3 |
| 95 | 20.18 | 13.4 | 0.571 | 0.3276 | 0.9 |
| 96 | 20.43 | 13.1 | 0.786 | 0.3528 | 1.5 |
| 97 | 20.83 | 12.7 | 0.373 | 0.4480 | 0.3 |
| 98 | 21.16 | 12.4 | 0.780 | 0.3853 | 1.5 |
| 99 | 21.46 | 12.1 | 1.114 | 0.3551 | 3.0 |
| 100 | 22.37 | 11.3 | 0.973 | 0.4013 | 1.8 |
| 101 | 22.84 | 10.9 | 1.168 | 0.3667 | 3.4 |
| 102 | 23.82 | 10.0 | 1.023 | 0.1830 | 3.7 |

The heat capacity comes to 2.47 MJ/(m³ K), and the last column to 0.283 W/(m K). The mean mode moves at 0.51 km/s and has a width of 0.32 THz, against a mean spacing between branches of 24.32/102 = 0.24 THz. Weighted by the particle conductivity, the median speed is 1.30 km/s, the median lifetime 0.98 ps and the median mean free path 1.1 nm.

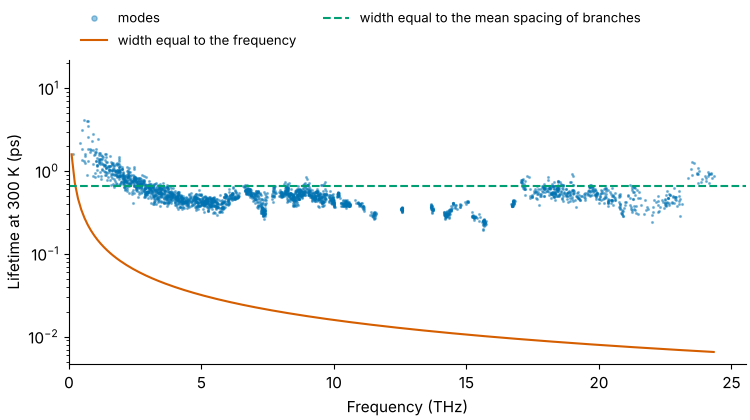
The lifetimes at 300 K of 2,500 modes of S10, picked at random from the mesh's distinct wave vectors. Modes below the dashed line overlap their neighbours, as do some above it where branches crowd. Below the solid line a mode would hardly oscillate, and none of those drawn lies there.

#### The conductivity

Conductivities are in W/(m K). x, y and z are the Cartesian axes in which the conventional cell's unit vectors are a = (1.000, −0.001, −0.001), b = (−0.198, 0.980, −0.001), c = (−0.039, −0.361, 0.932).

| T (K) | xx | yy | zz | yz | xz | xy | Mean as particles | Mean between branches | Mean in total | Width ÷ frequency, capped at 100%, mean by heat capacity |
| --- | --- | --- | --- | --- | --- | --- | --- | --- | --- | --- |
| 50 | 1.594 | 1.625 | 1.524 | 0.063 | −0.065 | −0.013 | 1.492 | 0.089 | 1.581 | 1.2% |
| 100 | 0.865 | 0.997 | 0.998 | −0.043 | −0.046 | −0.014 | 0.722 | 0.232 | 0.954 | 2.4% |
| 150 | 0.701 | 0.876 | 0.876 | −0.075 | −0.042 | −0.014 | 0.493 | 0.324 | 0.818 | 3.4% |
| 200 | 0.651 | 0.846 | 0.838 | −0.089 | −0.040 | −0.013 | 0.387 | 0.391 | 0.778 | 4.3% |
| 300 | 0.631 | 0.840 | 0.822 | −0.098 | −0.037 | −0.009 | 0.283 | 0.482 | 0.765 | 6.0% |
| 400 | 0.633 | 0.843 | 0.825 | −0.100 | −0.035 | −0.005 | 0.225 | 0.542 | 0.767 | 7.8% |
| 500 | 0.639 | 0.845 | 0.829 | −0.098 | −0.035 | −0.001 | 0.186 | 0.585 | 0.771 | 9.5% |
| 600 | 0.647 | 0.846 | 0.835 | −0.096 | −0.035 | 0.003 | 0.159 | 0.617 | 0.776 | 11.3% |
| 750 | 0.660 | 0.846 | 0.844 | −0.090 | −0.035 | 0.007 | 0.130 | 0.654 | 0.783 | 14.0% |
| 900 | 0.675 | 0.847 | 0.852 | −0.084 | −0.035 | 0.011 | 0.109 | 0.682 | 0.792 | 16.7% |

At 300 K the principal values are 0.620, 0.743 and 0.931, and the terms between branches give 63% of the mean. From 300 to 600 K the mean goes as T to the power 0.02, where particles with a classical heat capacity would give −1. The value at 50 K hangs on few modes, and is the least sure.

With the heat capacity C, the mean conductivity gives the diffusivity κ/C, which sets how fast a change of temperature spreads, and the effusivity √(κC), which sets how much heat a surface takes up.

| T (K) | κ (W/(m K)) | C (MJ/(m³ K)) | Diffusivity (mm²/s) | Effusivity (W √s/(m² K)) |
| --- | --- | --- | --- | --- |
| 100 | 0.954 | 1.28 | 0.745 | 1100 |
| 300 | 0.765 | 2.47 | 0.310 | 1370 |
| 600 | 0.776 | 2.86 | 0.271 | 1490 |

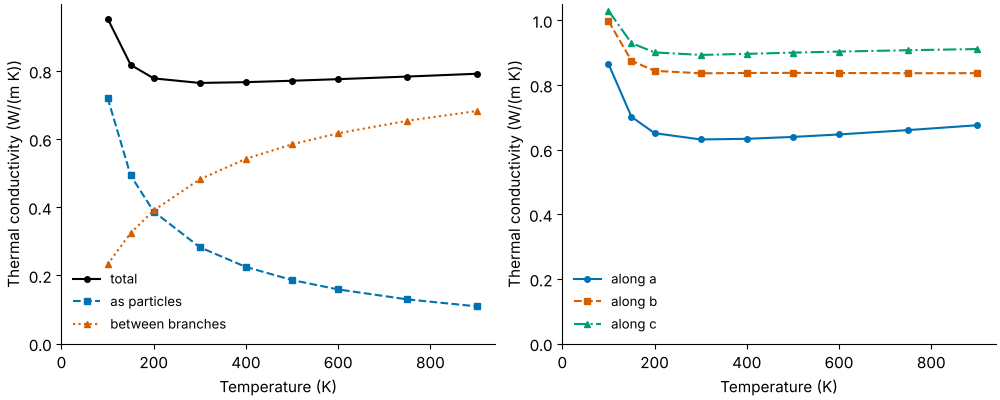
The lattice's thermal conductivity of S10, from the first run (on a mesh, with Lorentzian lines), as the mean over directions with its two parts (left), and in total along the conventional cell's axes (right).

#### Which phonons carry it

| Frequency (THz) | Particle conductivity at 300 K (mW/(m K)) |
| --- | --- |
| 0.00 to 1.22 | 108.8 |
| 1.22 to 2.43 | 59.8 |
| 2.43 to 3.65 | 30.4 |
| 3.65 to 4.87 | 17.0 |
| 4.87 to 6.08 | 9.6 |
| 6.08 to 7.30 | 3.8 |
| 7.30 to 8.52 | 3.3 |
| 8.52 to 9.73 | 7.4 |
| 9.73 to 10.95 | 1.6 |
| 10.95 to 12.17 | 1.0 |
| 12.17 to 13.38 | 0.0 |
| 13.38 to 14.60 | 1.0 |
| 14.60 to 15.82 | 1.3 |
| 15.82 to 17.03 | 0.1 |
| 17.03 to 18.25 | 7.5 |
| 18.25 to 19.47 | 10.9 |
| 19.47 to 20.68 | 5.4 |
| 20.68 to 21.90 | 4.8 |
| 21.90 to 23.12 | 5.0 |
| 23.12 to 24.33 | 3.9 |

| Mean free path up to (nm) | Share of the particle conductivity |
| --- | --- |
| 0.12 | 1.0% |
| 0.24 | 7.0% |
| 0.48 | 23.8% |
| 0.96 | 45.9% |
| 1.9 | 61.9% |
| 3.9 | 74.9% |
| 7.7 | 83.6% |
| 15 | 98.3% |

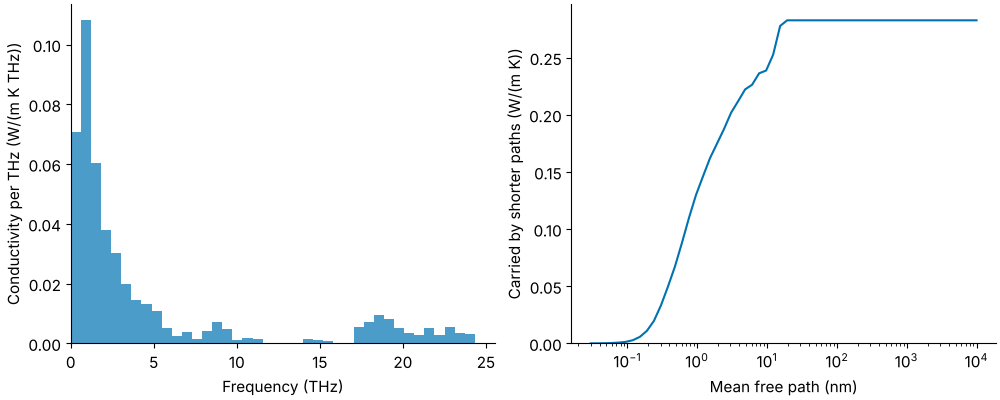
Which phonons of S10 carry the particle part of the conductivity at 300 K, by frequency (left) and accumulated over mean free path (right). Half of it comes from under 1.7 THz, and half from paths shorter than 1.1 nm.

Walls a distance L apart add a rate of about v/L to each mode. This is the mean conductivity with them, taking the terms between branches as unchanged, beside that of an isotopically pure crystal.

| T (K) | Large crystal | L = 10 nm | L = 30 nm | L = 100 nm | L = 1,000 nm | No isotopes |
| --- | --- | --- | --- | --- | --- | --- |
| 100 | 0.954 | 0.646 | 0.774 | 0.874 | 0.943 | 0.954 |
| 300 | 0.765 | 0.711 | 0.740 | 0.756 | 0.764 | 0.765 |
| 600 | 0.776 | 0.758 | 0.769 | 0.773 | 0.776 | 0.776 |

#### Convergence

At 300 K, as means over directions in W/(m K):

| Run | Wave vectors | Range of the constants (Å) | As particles | Between branches | Total |
| --- | --- | --- | --- | --- | --- |
| Main | 160 | 5.29 | 0.283 | 0.482 | 0.765 |
| Coarser mesh | 54 | 5.29 | 0.262 | 0.481 | 0.743 |
| Coarser mesh and shorter range | 54 | 4.34 | 0.256 | 0.482 | 0.738 |

The potential was tested against r²SCAN+rVV10 (with parallel spins, and U = 4.50 eV on V, from the calculation of U) in a cell of 34 atoms of S10, at rest and with every atom moved at random by about 0.06 Å along each axis, one way and then the opposite way. The part of the forces that changes sign is harmonic, and the part that keeps its sign is anharmonic.

| Part | DFT's rms force (eV/Å) | The potential's over DFT's, by least squares | Rms miss |
| --- | --- | --- | --- |
| Harmonic | 1.2376 | 0.90 | 11% |
| Anharmonic | 0.2996 | 0.93 | 8% |

The runs' differences give an error bar on the mean at 300 K. Where the finer mesh gives more, what a mesh misses is taken to go as its spacing. The particle part goes as the harmonic constants to the power 3.5, over the square of the cubic ones, and the coherence roughly as the root of the harmonic ones. Scaling each set to match DFT's forces gives the last two rows.

| Source | Arithmetic | Change (W/(m K)) |
| --- | --- | --- |
| Mesh, carried on to an endless one | (0.765 − 0.743)/(∛(160/54) − 1) | 0.050 |
| Range of the constants | 0.738 − 0.743 | −0.005 |
| The potential against DFT, in the particle part | 0.283 × (0.93²/0.90^3.5 − 1) | 0.071 |
| The potential against DFT, in the coherence | 0.482 × (1/√0.90 − 1) | 0.026 |

The root of the sum of their squares is 0.091 W/(m K).

A finite mesh misses the longest sound waves, and relaxation times treat collisions that keep the crystal momentum as if they resisted the flow. Both tend to make the value too low, and leaving out four-phonon scattering and defects makes it too high.

### The polymorph's values

At 300 K the mean is 0.76 ± 0.09 W/(m K). That bar is the mean's alone, and covers the mesh and the range of the third-order constants, and the potential's difference from DFT. It doesn't cover the harmonic supercell's size, four-phonon scattering, the shift of frequencies with temperature or defects, which may matter more.

At 300 K S10 conducts 0.631, 0.836 and 0.893 W/(m K) along its conventional axes a, b and c. Half of its particle part comes from mean free paths under 1.1 nm, and grains of 30 nm would bring the mean down to 0.740 W/(m K).

The potential has no spins, so magnetic order, its heat capacity and its coupling to the lattice are left out. In S10 50% of the rms force at 600 K isn't harmonic, so its values at that temperature and above are rough. For Sr in S10 46% of the rms force isn't harmonic at 300 K, so that element's motion is rough from there. No separate long-range electric term is added to the phonons, so the splitting of longitudinal from transverse optical modes is missing at Γ and rough near it. The values are for a perfect crystal, and assume that the phase survives at each temperature.

The terms between branches here have Lorentzian lines, which overstate the pairs of modes that lie far apart in frequency. A rough test took the modes as damped oscillators instead, with 16 wave vectors, a small supercell and the widths found before. At 300 K it lowers the mean conductivity of S10 by 7%, or 10% in the worst direction. So the values with Lorentzians are probably too high by about that much, which their bars don't cover.

Further known sources of error: the mesh of k-points or wave vectors.

## Inelastic neutron scattering of polymorph S10

The phonons here are calculated in the learned interatomic potential that was used for the structure search.

A neutron that creates a phonon loses that phonon's energy, so the scattering at each momentum transfer Q maps the spectrum. For one mode of angular frequency ω and eigenvector e, the strength is |Σ b·exp(−Q·U·Q/2)·(Q·e)/√m|²·(n + 1)·ħ/(2ω). Σ runs over the primitive cell's N atoms, b is the natural element's coherent scattering length in pymatgen's table, U the atom's mean square displacement, m its mass and n the mode's occupation. The dynamical matrix is taken at Q with the atoms' positions in its phases, so e already holds the phase factor through which the atoms interfere. S(Q, E) is the sum of the strengths in an energy bin, averaged over the directions of Q, and divided by N and by the bin's width. Modes under 0.1 THz are left out.

### Polymorph S10

The phonons are the learned potential's, from a supercell of 2992 atoms. In each of 40 shells of Q, 0.25 1/Å thick, 100 vectors were drawn at random. The table gives S(Q, E) in thousandths of fm² per meV and atom, averaged over ranges of Q in 1/Å. Empty rows are skipped. Below the optical modes the scattering comes from few of the vectors, and is the least sure. Warming fills the low modes, but its thermal factor also weakens every one-phonon line, so the warm spectrum can lie under the cold one at high energies.

| Energy (meV) | 20 K, Q 0 to 2 | 20 K, Q 2 to 4 | 20 K, Q 4 to 6 | 20 K, Q 6 to 8 | 20 K, Q 8 to 10 | 300 K, Q 2 to 10 |
| --- | --- | --- | --- | --- | --- | --- |
| 0.0 to 2.6 | 0.6 | 16.2 | 44.4 | 81.9 | 76.3 | 221.6 |
| 2.6 to 5.2 | 1.5 | 44.5 | 106.2 | 174.7 | 236.1 | 333.8 |
| 5.2 to 7.8 | 2.2 | 57.9 | 138.5 | 228.4 | 309.1 | 291.1 |
| 7.8 to 10.5 | 2.7 | 56.9 | 140.3 | 220.8 | 296.9 | 218.7 |
| 10.5 to 13.1 | 2.1 | 41.6 | 98.1 | 164.5 | 224.7 | 132.7 |
| 13.1 to 15.7 | 2.8 | 39.8 | 96.4 | 160.5 | 211.5 | 110.0 |
| 15.7 to 18.3 | 2.5 | 29.7 | 75.3 | 121.0 | 181.9 | 80.7 |
| 18.3 to 20.9 | 2.3 | 27.7 | 67.8 | 108.2 | 160.1 | 64.5 |
| 20.9 to 23.5 | 2.2 | 23.6 | 55.2 | 99.5 | 133.5 | 49.6 |
| 23.5 to 26.1 | 1.8 | 16.6 | 37.9 | 64.0 | 96.3 | 32.1 |
| 26.1 to 28.8 | 1.8 | 12.0 | 32.0 | 51.6 | 69.0 | 23.2 |
| 28.8 to 31.4 | 2.6 | 15.5 | 37.7 | 66.2 | 89.8 | 28.8 |
| 31.4 to 34.0 | 1.6 | 7.0 | 18.6 | 32.2 | 45.3 | 13.5 |
| 34.0 to 36.6 | 4.6 | 17.8 | 44.1 | 78.5 | 110.4 | 31.0 |
| 36.6 to 39.2 | 3.5 | 11.8 | 29.7 | 54.8 | 76.5 | 21.0 |
| 39.2 to 41.8 | 2.4 | 8.2 | 21.8 | 39.2 | 55.4 | 15.6 |
| 41.8 to 44.5 | 2.2 | 7.4 | 20.2 | 37.0 | 51.6 | 14.8 |
| 44.5 to 47.1 | 0.5 | 2.0 | 5.4 | 8.7 | 13.5 | 4.0 |
| 47.1 to 49.7 | 0.4 | 1.7 | 4.6 | 8.2 | 12.0 | 3.5 |
| 49.7 to 52.3 | 0.2 | 1.3 | 3.1 | 6.3 | 8.5 | 2.3 |
| 54.9 to 57.5 | 0.1 | 1.9 | 5.1 | 8.8 | 11.7 | 3.8 |
| 57.5 to 60.1 | 0.5 | 4.1 | 10.3 | 17.5 | 24.9 | 8.3 |
| 60.1 to 62.8 | 0.2 | 1.6 | 4.4 | 7.6 | 10.1 | 3.2 |
| 62.8 to 65.4 | 0.3 | 3.4 | 8.5 | 14.9 | 22.8 | 6.0 |
| 68.0 to 70.6 | 0.2 | 1.8 | 4.3 | 8.0 | 11.7 | 2.9 |
| 70.6 to 73.2 | 0.2 | 1.9 | 4.6 | 8.6 | 11.9 | 3.2 |
| 73.2 to 75.8 | 0.3 | 2.7 | 7.1 | 12.0 | 16.8 | 4.5 |
| 75.8 to 78.4 | 0.3 | 3.3 | 7.8 | 12.7 | 19.6 | 5.0 |
| 78.4 to 81.1 | 0.4 | 2.0 | 5.4 | 9.7 | 13.4 | 3.5 |
| 81.1 to 83.7 | 1.0 | 2.9 | 8.3 | 15.8 | 22.2 | 5.8 |
| 83.7 to 86.3 | 0.7 | 2.2 | 5.8 | 10.0 | 14.6 | 3.6 |
| 86.3 to 88.9 | 0.4 | 1.8 | 4.6 | 8.8 | 11.7 | 2.9 |
| 88.9 to 91.5 | 0.1 | 0.5 | 1.0 | 1.7 | 2.6 | 0.6 |
| 91.5 to 94.1 | 0.1 | 0.8 | 2.2 | 4.1 | 5.6 | 1.3 |
| 94.1 to 96.8 | 0.1 | 0.6 | 1.4 | 2.5 | 3.5 | 0.8 |
| 96.8 to 99.4 | 0.1 | 0.4 | 1.0 | 1.8 | 2.1 | 0.5 |
| 99.4 to 102.0 | 0.0 | 0.2 | 0.6 | 0.9 | 1.4 | 0.3 |

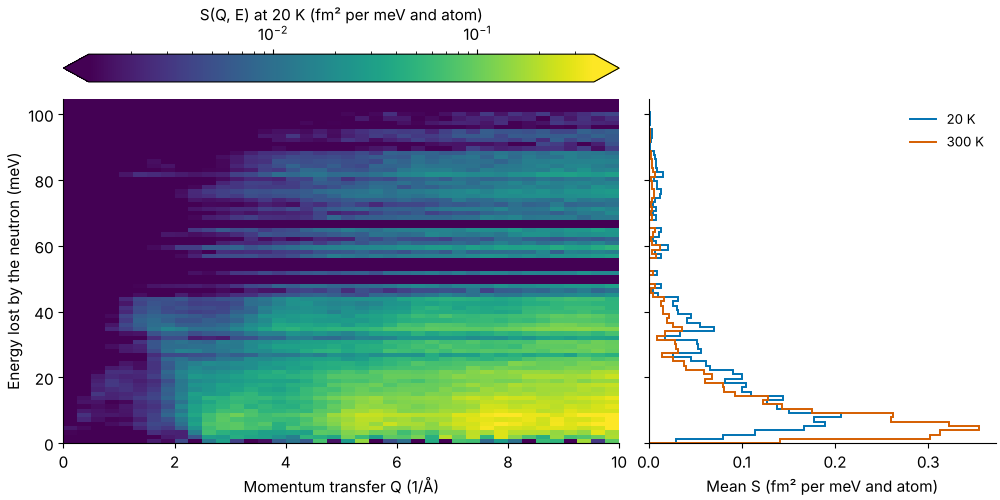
The coherent one-phonon scattering by a powder of S10 at 20 K (left, on a logarithmic scale), and its mean over Q from 2 to 10 1/Å at two temperatures (right). The speckle comes from sampling 100 vectors in each shell of Q.

These are the peaks of the mean spectrum at 20 K. A peak is a bin, 1.31 meV wide, that stands over three combined standard errors above the dip between it and any higher one. The search starts after the first bin that lies wholly above 0.1 THz, and at most the ten highest are listed.

| Energy (meV) | THz | S (fm² per meV and atom) | Standard error of S over ten batches of directions |
| --- | --- | --- | --- |
| 8.5 | 2.05 | 0.2069 | ±0.0043 |
| 13.7 | 3.32 | 0.1441 | ±0.0020 |
| 20.3 | 4.90 | 0.1002 | ±0.0022 |
| 28.1 | 6.80 | 0.0563 | ±0.0011 |
| 34.6 | 8.38 | 0.0705 | ±0.0012 |
| 38.6 | 9.33 | 0.0454 | ±0.0009 |
| 43.8 | 10.59 | 0.0313 | ±0.0006 |
| 59.5 | 14.38 | 0.0211 | ±0.0004 |
| 64.7 | 15.65 | 0.0138 | ±0.0004 |
| 81.7 | 19.76 | 0.0151 | ±0.0004 |

### Limits

As a test, six supercells were drawn from the harmonic phonons' own distribution of displacements, with zero-point motion. This is the rms force that the harmonic constants miss in them, as a share of the whole, at the first of 100, 300 and 600 K where it passes 40%. The test's supercell is smaller than the phonons', and has harmonic constants of its own. A large share need not shift an element's mean frequency much.

| T (K) | All atoms of S10 | F | V | Sr |
| --- | --- | --- | --- | --- |
| 300 | 33% | 36% | 27% | 46% |
| 600 | 50% | 54% | 41% | 57% |

The bars cover the sampling alone. Incoherent scattering, absorption, scattering by several phonons and the modes' widths are left out, as is which Q and E an instrument can reach. In S10 50% of the rms force at 600 K isn't harmonic, so its values at that temperature and above are rough. For Sr in S10 46% of the rms force isn't harmonic at 300 K, so that element's motion is rough from there. No separate long-range electric term is added to the phonons, so the splitting of longitudinal from transverse optical modes is missing at Γ and rough near it. The potential has no spins, and magnetic scattering is left out.

## Powder patterns and thermal motion of polymorph S10

DFT here is VASP in r²SCAN+rVV10.

The phonons here are calculated in the learned interatomic potential that was used for the structure search.

A powder pattern is how a laboratory would recognise the phase. The lines' places follow from the cell by Bragg's law, λ = 2d sin θ, and their strengths from the structure factor F = Σ f·exp(−2π² g·U·g)·exp(2πi g·r), summed over the atoms. Here g is the reciprocal vector of length 1/d, r an atom's place, U its tensor of mean square displacements, and f its scattering strength. For X-rays f starts at the atomic number and falls with sin θ/λ, and for neutrons it's a fixed length, which doesn't grow with the atomic number. Both come from standard tables for neutral, natural atoms. The wavelength is set to λ = 1.5406 Å (copper Kα₁) throughout.

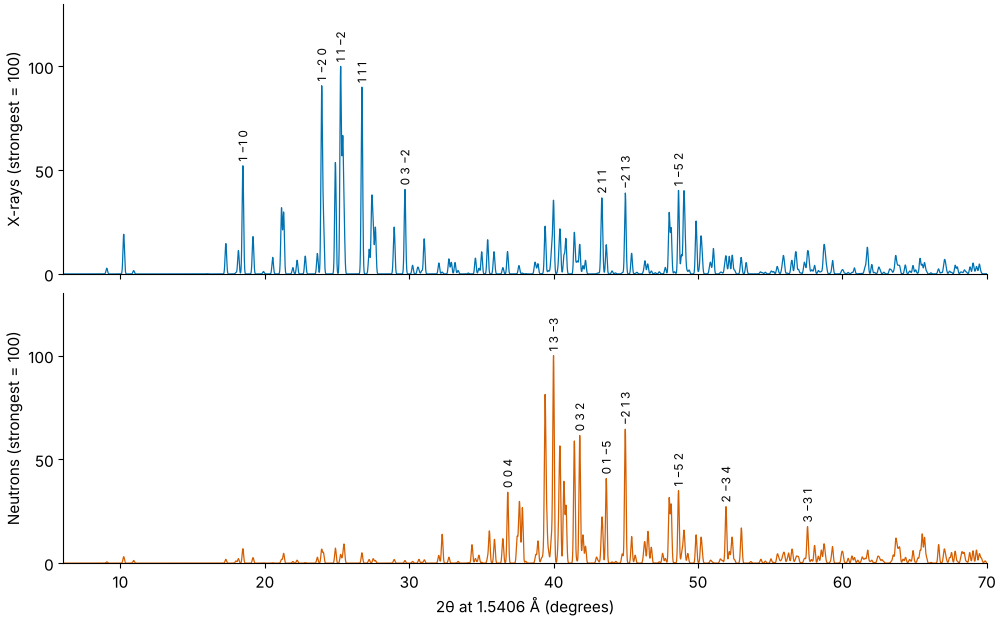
The calculated powder pattern of S10, for X-rays (top) and neutrons (bottom). Lines are given a full width of 0.12°, and some strong peaks are labelled, in the conventional cell of S10, by the reflection that adds the most at their top.

### Polymorph S10

DFT's static cell, in P-1, has a = 5.072, b = 9.487 and c = 10.482 Å, with α = 110.4°, β = 92.2° and γ = 102.1°. No thermal expansion could be calculated for it, so that cell is used, and a warm sample's lines would shift.

#### Thermal motion

An atom of mass m has U = Σ E·e·e*/(m·ω²), averaged over the mesh's wave vectors and summed over the branches, where E is a mode's energy with its zero-point part and e the atom's part of its eigenvector. These come from the learned potential's harmonic phonons, on a mesh of 12×6×6. A finite mesh misses a little of the longest waves' motion. At 300 K the distinct sites have the following, in Å², with B = 8π²U for the mean.

| Element and Wyckoff letter | x | y | z | Least U | Middle | Greatest | Mean U | B |
| --- | --- | --- | --- | --- | --- | --- | --- | --- |
| F i | 0.6792 | 0.6513 | 0.4075 | 0.0123 | 0.0257 | 0.0320 | 0.0234 | 1.84 |
| F i | 0.8493 | 0.6206 | 0.8411 | 0.0124 | 0.0171 | 0.0416 | 0.0237 | 1.87 |
| F i | 0.7439 | 0.8941 | 0.9442 | 0.0146 | 0.0355 | 0.0464 | 0.0322 | 2.54 |
| F i | 0.3760 | 0.0553 | 0.6785 | 0.0162 | 0.0281 | 0.0368 | 0.0270 | 2.13 |
| F i | 0.5041 | 0.6525 | 0.6593 | 0.0102 | 0.0207 | 0.0394 | 0.0235 | 1.85 |
| F i | 0.0498 | 0.2509 | 0.8181 | 0.0151 | 0.0190 | 0.0376 | 0.0239 | 1.89 |
| F i | 0.1704 | 0.5272 | 0.4077 | 0.0107 | 0.0215 | 0.0295 | 0.0206 | 1.62 |
| F i | 0.6578 | 0.4529 | 0.1471 | 0.0103 | 0.0251 | 0.0478 | 0.0277 | 2.19 |
| F i | 0.8083 | 0.9487 | 0.6788 | 0.0111 | 0.0311 | 0.0368 | 0.0263 | 2.08 |
| F i | 0.6347 | 0.3436 | 0.7911 | 0.0106 | 0.0159 | 0.0242 | 0.0169 | 1.34 |
| F i | 0.2706 | 0.8758 | 0.8396 | 0.0119 | 0.0289 | 0.0360 | 0.0256 | 2.02 |
| F i | 0.8006 | 0.1570 | 0.5682 | 0.0141 | 0.0238 | 0.0538 | 0.0306 | 2.41 |
| F i | 0.6552 | 0.1428 | 0.9130 | 0.0133 | 0.0189 | 0.0370 | 0.0231 | 1.82 |
| V i | 0.5624 | 0.5006 | 0.7173 | 0.0085 | 0.0096 | 0.0141 | 0.0107 | 0.85 |
| V i | 0.2763 | 0.8651 | 0.2712 | 0.0096 | 0.0138 | 0.0173 | 0.0136 | 1.07 |
| V d | 0.5000 | 0.0000 | 0.0000 | 0.0089 | 0.0127 | 0.0197 | 0.0138 | 1.09 |
| Sr i | 0.9321 | 0.2527 | 0.3874 | 0.0113 | 0.0136 | 0.0245 | 0.0164 | 1.30 |
| Sr c | 0.0000 | 0.5000 | 0.0000 | 0.0084 | 0.0125 | 0.0283 | 0.0164 | 1.29 |

| T (K) | Mean U of F | Mean U of V | Mean U of Sr |
| --- | --- | --- | --- |
| 0 | 0.0050 | 0.0019 | 0.0021 |
| 100 | 0.0098 | 0.0047 | 0.0059 |
| 200 | 0.0172 | 0.0085 | 0.0111 |
| 300 | 0.0250 | 0.0125 | 0.0164 |
| 400 | 0.0329 | 0.0165 | 0.0218 |
| 600 | 0.0489 | 0.0246 | 0.0326 |
| 900 | 0.0731 | 0.0368 | 0.0489 |

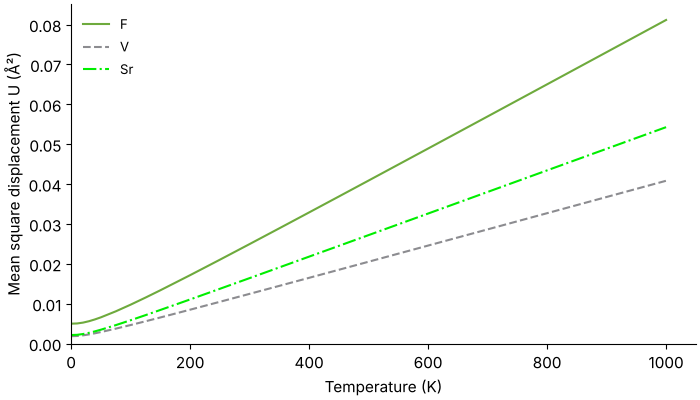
The harmonic mean square displacement along one direction in S10, averaged over directions and over each element's atoms. What remains at 0 K is zero-point motion.

#### The strongest X-ray line, worked through

For 1 1 −2, d = 3.5238 Å, so 2θ = 25.25° and sin θ/λ = 0.1419 per Å. Each element's sum is over its atoms in the calculated cell of 34, and holds their phases and thermal factors.

| Element | f (electrons) | Sum, real part | Imaginary part |
| --- | --- | --- | --- |
| F | 7.69 | 0.294 | 0.000 |
| V | 18.94 | −3.919 | 0.000 |
| Sr | 32.51 | −2.604 | 0.000 |

Adding f times each sum gives |F| = 156.6 electrons. The line's strength is |F|² times the number of equivalent reflections, 2, times the Lorentz and polarisation factor (1 + cos²2θ)/(sin²θ·cos θ) = 39.0. Neutrons have the same form without the factor 1 + cos²2θ.

#### Lines

From 2θ = 3.1° to 70°, 276 distinct reflections reach 1% of the strongest for X-rays or for neutrons. These are the 150 strongest. Reflections that overlap are listed apart.

| h k l | d (Å) | 2θ (°) | Equivalents | X-ray F (electrons) | X-ray strength (strongest = 100) | Neutron F (fm) | Neutron strength (strongest = 100) |
| --- | --- | --- | --- | --- | --- | --- | --- |
| 0 1 0 | 8.6374 | 10.23 | 2 | 27.3 | 19.4 | 5.4 | 3.2 |
| 0 1 −2 | 5.1203 | 17.30 | 2 | 40.7 | 14.8 | 6.9 | 1.9 |
| 0 0 2 | 4.8770 | 18.18 | 2 | 37.6 | 11.4 | 7.9 | 2.3 |
| 1 −1 0 | 4.7961 | 18.48 | 2 | 82.3 | 52.8 | 14.4 | 7.3 |
| 1 0 −1 | 4.6253 | 19.17 | 2 | 27.6 | 5.5 | 3.8 | 0.5 |
| 0 2 −1 | 4.6215 | 19.19 | 2 | 42.3 | 12.9 | 8.5 | 2.3 |
| 0 2 0 | 4.3187 | 20.55 | 2 | 35.9 | 8.1 | 2.7 | 0.2 |
| 1 0 1 | 4.1954 | 21.16 | 2 | 73.5 | 31.9 | 8.2 | 1.8 |
| −1 1 1 | 4.1666 | 21.31 | 2 | 71.5 | 29.7 | 13.6 | 4.9 |
| 1 1 −1 | 3.9939 | 22.24 | 2 | 35.5 | 6.7 | 7.8 | 1.5 |
| 1 1 0 | 3.8964 | 22.80 | 2 | 41.5 | 8.7 | 3.5 | 0.3 |
| 1 −2 1 | 3.7601 | 23.64 | 2 | 46.2 | 10.0 | 11.7 | 3.0 |
| 1 −2 0 | 3.7142 | 23.94 | 2 | 135.4 | 83.6 | 17.9 | 6.8 |
| 0 1 2 | 3.7075 | 23.98 | 2 | 46.4 | 9.8 | 1.2 | 0.0 |
| 1 0 −2 | 3.6951 | 24.06 | 2 | 72.9 | 24.0 | 15.6 | 5.1 |
| 1 −1 2 | 3.5741 | 24.89 | 2 | 113.8 | 54.4 | 19.6 | 7.5 |
| 1 1 −2 | 3.5238 | 25.25 | 2 | 156.6 | 100.0 | 15.1 | 4.4 |
| 0 2 1 | 3.5043 | 25.40 | 2 | 123.6 | 61.5 | 12.1 | 2.8 |
| 0 1 −3 | 3.4912 | 25.49 | 2 | 78.2 | 24.4 | 22.1 | 9.1 |
| 1 −2 2 | 3.3335 | 26.72 | 2 | 99.7 | 36.0 | 10.1 | 1.7 |
| 1 1 1 | 3.3321 | 26.73 | 2 | 124.2 | 55.8 | 14.3 | 3.5 |
| 1 0 2 | 3.2724 | 27.23 | 2 | 58.6 | 11.9 | 10.5 | 1.8 |
| 0 0 3 | 3.2513 | 27.41 | 2 | 100.8 | 34.8 | 0.4 | 0.0 |
| −1 2 1 | 3.2399 | 27.51 | 2 | 76.8 | 20.1 | 11.8 | 2.2 |
| 0 2 −3 | 3.2225 | 27.66 | 2 | 82.0 | 22.6 | 9.1 | 1.3 |
| 0 3 −1 | 3.0833 | 28.93 | 2 | 49.4 | 7.4 | 6.1 | 0.6 |
| 1 2 −1 | 3.0795 | 28.97 | 2 | 74.0 | 16.7 | 9.7 | 1.4 |
| 0 3 −2 | 3.0047 | 29.71 | 2 | 119.5 | 41.2 | 9.7 | 1.3 |
| 1 2 −2 | 2.9535 | 30.24 | 2 | 39.0 | 4.2 | 8.0 | 0.9 |
| 0 3 0 | 2.8791 | 31.04 | 2 | 69.7 | 12.8 | 2.9 | 0.1 |
| 1 0 −3 | 2.8777 | 31.05 | 2 | 41.6 | 4.5 | 11.1 | 1.6 |
| 1 −3 2 | 2.7895 | 32.06 | 2 | 44.0 | 4.7 | 13.1 | 2.1 |
| 1 −2 3 | 2.7706 | 32.29 | 2 | 19.5 | 0.9 | 34.7 | 14.4 |
| 0 1 3 | 2.7322 | 32.75 | 2 | 56.1 | 7.4 | 16.0 | 3.0 |
| 1 1 2 | 2.7187 | 32.92 | 2 | 49.3 | 5.6 | 2.2 | 0.1 |
| 0 3 −3 | 2.6982 | 33.18 | 2 | 49.5 | 5.6 | 1.6 | 0.0 |
| 0 1 −4 | 2.6085 | 34.35 | 2 | 2.5 | 0.0 | 29.5 | 9.3 |
| −1 1 3 | 2.5913 | 34.59 | 2 | 60.9 | 7.7 | 14.9 | 2.3 |
| 1 0 3 | 2.5737 | 34.83 | 2 | 36.6 | 2.7 | 19.4 | 3.9 |
| 0 2 −4 | 2.5602 | 35.02 | 2 | 73.1 | 10.8 | 6.2 | 0.4 |
| 2 −1 0 | 2.5312 | 35.43 | 2 | 92.0 | 16.7 | 16.2 | 2.6 |
| 0 3 1 | 2.5229 | 35.55 | 2 | 3.4 | 0.0 | 40.1 | 16.0 |
| −1 3 1 | 2.5020 | 35.86 | 2 | 65.4 | 8.2 | 8.1 | 0.6 |
| 1 −3 3 | 2.4989 | 35.91 | 2 | 43.4 | 3.6 | 34.3 | 11.5 |
| 2 0 0 | 2.4613 | 36.48 | 2 | 25.4 | 1.2 | 26.1 | 6.5 |
| −2 1 1 | 2.4606 | 36.49 | 2 | 27.1 | 1.4 | 21.5 | 4.4 |
| 2 −1 1 | 2.4397 | 36.81 | 2 | 75.7 | 10.4 | 22.2 | 4.6 |
| 0 0 4 | 2.4385 | 36.83 | 2 | 18.0 | 0.6 | 57.7 | 31.3 |
| 2 −2 0 | 2.3980 | 37.47 | 2 | 5.8 | 0.1 | 37.3 | 12.6 |
| 1 3 −1 | 2.3904 | 37.60 | 2 | 47.1 | 3.8 | 40.6 | 14.9 |
| 1 3 −2 | 2.3867 | 37.66 | 2 | 16.7 | 0.5 | 48.9 | 21.6 |
| 2 −2 1 | 2.3758 | 37.84 | 2 | 16.0 | 0.4 | 55.9 | 27.9 |
| 0 3 −4 | 2.3251 | 38.70 | 2 | 51.8 | 4.4 | 3.7 | 0.1 |
| 2 0 1 | 2.3209 | 38.77 | 2 | 42.7 | 3.0 | 22.1 | 4.2 |
| 2 0 −2 | 2.3127 | 38.91 | 2 | 54.0 | 4.7 | 31.2 | 8.3 |
| 1 −2 4 | 2.2847 | 39.41 | 2 | 78.7 | 9.7 | 75.7 | 47.6 |
| −2 2 1 | 2.2843 | 39.41 | 2 | 90.6 | 12.8 | 64.1 | 34.1 |
| 2 1 −1 | 2.2783 | 39.52 | 2 | 20.8 | 0.7 | 51.1 | 21.5 |
| 1 −4 2 | 2.2714 | 39.65 | 2 | 31.8 | 1.6 | 26.3 | 5.7 |
| 1 3 0 | 2.2617 | 39.83 | 2 | 33.8 | 1.7 | 31.8 | 8.2 |
| 1 2 −4 | 2.2583 | 39.89 | 2 | 83.6 | 10.6 | 29.0 | 6.8 |
| 1 3 −3 | 2.2524 | 40.00 | 2 | 140.9 | 30.0 | 111.2 | 100.0 |
| 1 −1 4 | 2.2520 | 40.00 | 2 | 57.0 | 4.9 | 21.0 | 3.6 |
| 0 2 3 | 2.2354 | 40.31 | 2 | 35.5 | 1.9 | 28.6 | 6.5 |
| 2 1 0 | 2.2312 | 40.39 | 2 | 60.7 | 5.4 | 31.8 | 8.0 |
| 2 −1 2 | 2.2307 | 40.40 | 2 | 55.4 | 4.5 | 49.1 | 19.1 |
| 2 −2 2 | 2.2279 | 40.46 | 2 | 68.4 | 6.9 | 50.9 | 20.5 |
| 1 1 3 | 2.2276 | 40.46 | 2 | 79.2 | 9.2 | 51.7 | 21.2 |
| −1 2 3 | 2.2146 | 40.71 | 2 | 23.0 | 0.8 | 47.7 | 17.8 |
| 1 2 2 | 2.2140 | 40.72 | 2 | 74.6 | 8.1 | 54.2 | 23.0 |
| 0 4 −3 | 2.2074 | 40.85 | 2 | 100.4 | 14.5 | 39.2 | 11.9 |
| 2 1 −2 | 2.2061 | 40.87 | 2 | 44.0 | 2.8 | 47.2 | 17.3 |
| 1 −4 0 | 2.1773 | 41.44 | 2 | 120.2 | 20.2 | 90.0 | 61.4 |
| −1 3 2 | 2.1709 | 41.57 | 2 | 53.9 | 4.0 | 14.2 | 1.5 |
| 2 −3 1 | 2.1660 | 41.66 | 2 | 62.0 | 5.3 | 4.9 | 0.2 |
| 0 4 0 | 2.1594 | 41.80 | 2 | 47.9 | 3.1 | 23.9 | 4.3 |
| 0 3 2 | 2.1587 | 41.81 | 2 | 90.9 | 11.3 | 89.7 | 60.0 |
| 1 −4 3 | 2.1476 | 42.04 | 2 | 54.8 | 4.1 | 42.2 | 13.2 |
| 2 −3 0 | 2.1392 | 42.21 | 2 | 70.6 | 6.7 | 33.9 | 8.4 |
| 2 0 −3 | 2.0876 | 43.31 | 2 | 85.7 | 9.3 | 31.7 | 7.1 |
| 1 0 4 | 2.0870 | 43.32 | 2 | 93.2 | 11.0 | 10.3 | 0.7 |
| 0 2 −5 | 2.0858 | 43.35 | 2 | 53.7 | 3.6 | 4.8 | 0.2 |
| 2 1 1 | 2.0847 | 43.37 | 2 | 123.1 | 19.1 | 49.3 | 17.0 |
| 0 1 −5 | 2.0721 | 43.65 | 2 | 107.2 | 14.3 | 78.4 | 42.6 |
| 0 4 −4 | 2.0236 | 44.75 | 2 | 21.8 | 0.6 | 25.0 | 4.2 |
| −2 1 3 | 2.0145 | 44.96 | 2 | 149.7 | 26.0 | 96.0 | 60.5 |
| 2 2 −1 | 2.0137 | 44.98 | 2 | 108.1 | 13.6 | 32.5 | 6.9 |
| −1 4 1 | 1.9959 | 45.40 | 2 | 93.5 | 9.9 | 45.4 | 13.3 |
| 0 3 −5 | 1.9857 | 45.65 | 2 | 14.6 | 0.2 | 24.9 | 4.0 |
| 1 1 −5 | 1.9604 | 46.27 | 2 | 29.8 | 1.0 | 26.4 | 4.4 |
| 1 −4 4 | 1.9581 | 46.33 | 2 | 73.3 | 5.8 | 35.5 | 7.9 |
| 0 0 5 | 1.9508 | 46.52 | 2 | 66.1 | 4.7 | 38.8 | 9.4 |
| 1 4 −2 | 1.9489 | 46.56 | 2 | 16.2 | 0.3 | 34.6 | 7.4 |
| 2 −3 3 | 1.9409 | 46.77 | 2 | 37.0 | 1.5 | 36.0 | 8.0 |
| 1 −2 5 | 1.9107 | 47.55 | 2 | 8.2 | 0.1 | 28.8 | 4.9 |
| 1 0 −5 | 1.8937 | 48.00 | 2 | 164.9 | 27.2 | 68.7 | 27.7 |
| 1 2 3 | 1.8936 | 48.01 | 2 | 46.9 | 2.2 | 27.2 | 4.3 |
| 2 1 2 | 1.8886 | 48.14 | 2 | 147.7 | 21.7 | 70.2 | 28.8 |
| 1 −5 2 | 1.8700 | 48.65 | 2 | 201.9 | 39.6 | 78.9 | 35.7 |
| 1 −1 5 | 1.8629 | 48.85 | 2 | 93.2 | 8.4 | 17.5 | 1.7 |
| 1 1 4 | 1.8608 | 48.91 | 2 | 36.0 | 1.2 | 30.0 | 5.1 |
| 2 −4 0 | 1.8571 | 49.01 | 2 | 134.4 | 17.2 | 35.7 | 7.2 |
| −2 2 3 | 1.8563 | 49.03 | 2 | 134.3 | 17.2 | 33.0 | 6.2 |
| 0 2 4 | 1.8537 | 49.11 | 2 | 119.2 | 13.5 | 19.8 | 2.2 |
| 0 3 3 | 1.8471 | 49.29 | 2 | 16.5 | 0.3 | 28.6 | 4.6 |
| 1 3 2 | 1.8272 | 49.87 | 2 | 167.5 | 25.8 | 49.3 | 13.4 |
| 1 3 −5 | 1.8158 | 50.20 | 2 | 130.5 | 15.4 | 45.3 | 11.2 |
| 0 4 −5 | 1.8132 | 50.28 | 2 | 91.1 | 7.5 | 30.5 | 5.1 |
| 2 −4 3 | 1.7934 | 50.88 | 2 | 71.4 | 4.5 | 16.2 | 1.4 |
| 2 −2 4 | 1.7870 | 51.07 | 2 | 118.5 | 12.2 | 4.5 | 0.1 |
| 2 2 −4 | 1.7619 | 51.85 | 2 | 64.4 | 3.5 | 11.6 | 0.7 |
| 2 −3 4 | 1.7591 | 51.94 | 2 | 96.7 | 7.8 | 74.0 | 28.2 |
| 1 −4 5 | 1.7519 | 52.17 | 2 | 82.4 | 5.6 | 27.5 | 3.9 |
| 2 3 −1 | 1.7477 | 52.30 | 2 | 15.6 | 0.2 | 27.4 | 3.8 |
| 0 2 −6 | 1.7456 | 52.37 | 2 | 104.1 | 8.9 | 47.2 | 11.3 |
| 0 5 0 | 1.7275 | 52.96 | 2 | 70.8 | 4.0 | 27.2 | 3.7 |
| 1 −5 4 | 1.7261 | 53.01 | 2 | 78.3 | 4.9 | 55.0 | 15.1 |
| 2 3 −3 | 1.7165 | 53.33 | 2 | 76.9 | 4.7 | 0.1 | 0.0 |
| 2 1 −5 | 1.6439 | 55.88 | 2 | 81.1 | 4.7 | 25.2 | 2.9 |
| 1 2 4 | 1.6334 | 56.28 | 2 | 8.9 | 0.1 | 33.1 | 4.9 |
| 1 5 −2 | 1.6269 | 56.52 | 2 | 78.8 | 4.3 | 31.9 | 4.6 |
| −1 3 4 | 1.6219 | 56.71 | 2 | 77.8 | 4.1 | 11.2 | 0.6 |
| 1 −3 6 | 1.6197 | 56.79 | 2 | 98.9 | 6.7 | 7.2 | 0.2 |
| 3 −3 1 | 1.5994 | 57.58 | 2 | 118.6 | 9.3 | 63.9 | 17.9 |
| 1 −5 5 | 1.5972 | 57.67 | 2 | 97.5 | 6.3 | 19.1 | 1.6 |
| 3 0 1 | 1.5871 | 58.07 | 2 | 53.8 | 1.9 | 42.6 | 7.8 |
| 0 2 5 | 1.5754 | 58.54 | 2 | 35.4 | 0.8 | 39.1 | 6.5 |
| 3 1 −1 | 1.5710 | 58.72 | 2 | 129.1 | 10.6 | 43.8 | 8.1 |
| 3 −1 2 | 1.5691 | 58.80 | 2 | 110.5 | 7.7 | 29.1 | 3.6 |
| −3 3 1 | 1.5568 | 59.31 | 2 | 85.7 | 4.6 | 42.1 | 7.4 |
| 3 0 −3 | 1.5418 | 59.95 | 2 | 43.3 | 1.1 | 32.2 | 4.2 |
| 0 6 −4 | 1.5024 | 61.69 | 2 | 105.2 | 6.3 | 14.2 | 0.8 |
| 2 1 4 | 1.5009 | 61.76 | 2 | 96.5 | 5.3 | 33.1 | 4.3 |
| 0 2 −7 | 1.4949 | 62.04 | 2 | 90.5 | 4.6 | 19.3 | 1.5 |
| 2 1 −6 | 1.4635 | 63.52 | 2 | 26.6 | 0.4 | 31.7 | 3.8 |
| 2 4 0 | 1.4600 | 63.69 | 2 | 122.9 | 8.0 | 44.3 | 7.4 |
| 3 2 −1 | 1.4582 | 63.78 | 2 | 80.7 | 3.4 | 40.7 | 6.2 |
| 2 −6 2 | 1.4562 | 63.87 | 2 | 76.5 | 3.1 | 37.2 | 5.2 |
| −2 2 5 | 1.4543 | 63.97 | 2 | 80.3 | 3.4 | 43.1 | 6.9 |
| 1 1 −7 | 1.4358 | 64.89 | 2 | 62.9 | 2.0 | 33.3 | 4.1 |
| 3 1 −4 | 1.4263 | 65.37 | 2 | 111.2 | 6.2 | 34.8 | 4.4 |
| 1 3 −7 | 1.4234 | 65.53 | 2 | 95.0 | 4.5 | 60.5 | 13.2 |
| −1 3 5 | 1.4203 | 65.69 | 2 | 104.5 | 5.4 | 59.2 | 12.6 |
| 2 −2 6 | 1.4018 | 66.67 | 2 | 65.3 | 2.0 | 50.6 | 9.0 |
| 2 −6 4 | 1.3948 | 67.05 | 2 | 81.9 | 3.2 | 36.7 | 4.7 |
| 3 2 −4 | 1.3727 | 68.27 | 2 | 31.0 | 0.4 | 33.6 | 3.8 |
| 1 4 −7 | 1.3633 | 68.81 | 2 | 28.4 | 0.4 | 35.8 | 4.3 |
| 2 2 4 | 1.3594 | 69.03 | 2 | 90.1 | 3.6 | 39.4 | 5.2 |
| 1 6 −1 | 1.3551 | 69.28 | 2 | 82.3 | 3.0 | 43.8 | 6.4 |
| 0 5 −7 | 1.3517 | 69.48 | 2 | 98.8 | 4.3 | 32.8 | 3.6 |

### Limits

As a test, six supercells were drawn from the harmonic phonons' own distribution of displacements, with zero-point motion. This is the rms force that the harmonic constants miss in them, as a share of the whole, at the first of 100, 300 and 600 K where it passes 40%. The test's supercell is smaller than the phonons', and has harmonic constants of its own. A large share need not shift an element's mean frequency much.

| T (K) | All atoms of S10 | F | V | Sr |
| --- | --- | --- | --- | --- |
| 300 | 33% | 36% | 27% | 46% |
| 600 | 50% | 54% | 41% | 57% |

Texture, absorption, anomalous scattering and diffuse scattering are left out. No thermal expansion could be calculated for S10, so its cell is the static one, and a warm sample's lines would shift. The neutron pattern is the nuclei's alone, with no magnetic lines. In S10 50% of the rms force at 600 K isn't harmonic, so its values at that temperature and above are rough. For Sr in S10 46% of the rms force isn't harmonic at 300 K, so that element's motion is rough from there. No separate long-range electric term is added to the phonons, so the splitting of longitudinal from transverse optical modes is missing at Γ and rough near it.

## Local structure and the atoms' vibrations of polymorph S10

The phonons here are calculated in the learned interatomic potential that was used for the structure search.

Total scattering and X-ray absorption fine structure see distances between atoms, blurred by vibration. Neighbours tend to move together, so the blur is less than their separate motions would give. For two atoms joined by the unit vector d, the mean square relative displacement is σ² = d·U₁·d + d·U₂·d − 2⟨(d·u₁)(d·u₂)⟩, where U is an atom's own mean square displacement and the last term is summed over all the phonons with their phases.

### Polymorph S10

The phonons are the learned potential's, from a supercell of 2992 atoms and a mesh of 12×6×6 wave vectors. Distances are those of its static structure, with no thermal expansion.

#### Near contacts

Each row is a set of contacts that symmetry makes equal, in the first shell of its two elements. Two elements are listed if their shortest distance is within 1.25 times the larger of their nearest-neighbour distances. A shell ends at the widest gap in their distances that begins within 1.35 times the shortest. σ² is in Å². The last column is the share of the two atoms' separate motion at 300 K that their moving together removes.

| Pair | Length (Å) | In the primitive cell | σ² at 20 K | σ² at 100 K | σ² at 200 K | σ² at 300 K | σ² at 450 K | σ² at 600 K | Correlation |
| --- | --- | --- | --- | --- | --- | --- | --- | --- | --- |
| V–F | 1.732 | 2 | 0.0017 | 0.0018 | 0.0018 | 0.0020 | 0.0024 | 0.0028 | 94% |
| V–F | 1.735 | 2 | 0.0017 | 0.0017 | 0.0017 | 0.0018 | 0.0021 | 0.0025 | 94% |
| V–F | 1.754 | 2 | 0.0018 | 0.0018 | 0.0019 | 0.0021 | 0.0024 | 0.0029 | 93% |
| V–F | 1.787 | 2 | 0.0020 | 0.0020 | 0.0021 | 0.0023 | 0.0028 | 0.0033 | 93% |
| V–F | 1.788 | 2 | 0.0020 | 0.0020 | 0.0022 | 0.0024 | 0.0029 | 0.0036 | 91% |
| V–F | 1.802 | 2 | 0.0019 | 0.0019 | 0.0020 | 0.0022 | 0.0026 | 0.0031 | 91% |
| V–F | 1.809 | 2 | 0.0020 | 0.0020 | 0.0021 | 0.0023 | 0.0028 | 0.0035 | 89% |
| V–F | 1.810 | 2 | 0.0020 | 0.0020 | 0.0020 | 0.0022 | 0.0027 | 0.0032 | 93% |
| V–F | 1.824 | 2 | 0.0020 | 0.0020 | 0.0021 | 0.0023 | 0.0028 | 0.0035 | 89% |
| V–F | 1.863 | 2 | 0.0022 | 0.0022 | 0.0023 | 0.0026 | 0.0032 | 0.0039 | 91% |
| V–F | 1.912 | 2 | 0.0025 | 0.0026 | 0.0028 | 0.0033 | 0.0042 | 0.0052 | 85% |
| V–F | 1.933 | 2 | 0.0026 | 0.0028 | 0.0032 | 0.0039 | 0.0051 | 0.0064 | 87% |
| V–F | 1.948 | 2 | 0.0026 | 0.0027 | 0.0032 | 0.0038 | 0.0050 | 0.0063 | 87% |
| V–F | 1.983 | 2 | 0.0028 | 0.0030 | 0.0036 | 0.0044 | 0.0060 | 0.0076 | 78% |
| V–F | 2.012 | 2 | 0.0030 | 0.0032 | 0.0039 | 0.0049 | 0.0067 | 0.0085 | 80% |
| Sr–F | 2.336 | 2 | 0.0030 | 0.0033 | 0.0044 | 0.0057 | 0.0080 | 0.0103 | 79% |
| Sr–F | 2.423 | 2 | 0.0034 | 0.0041 | 0.0059 | 0.0081 | 0.0115 | 0.0150 | 77% |
| Sr–F | 2.433 | 2 | 0.0035 | 0.0042 | 0.0061 | 0.0083 | 0.0118 | 0.0154 | 69% |
| Sr–F | 2.460 | 2 | 0.0035 | 0.0044 | 0.0064 | 0.0087 | 0.0125 | 0.0163 | 69% |
| Sr–F | 2.494 | 2 | 0.0046 | 0.0055 | 0.0082 | 0.0113 | 0.0162 | 0.0213 | 70% |
| Sr–F | 2.533 | 2 | 0.0049 | 0.0062 | 0.0093 | 0.0130 | 0.0188 | 0.0247 | 68% |
| Sr–F | 2.560 | 2 | 0.0050 | 0.0060 | 0.0090 | 0.0125 | 0.0180 | 0.0237 | 72% |
| Sr–F | 2.576 | 2 | 0.0047 | 0.0065 | 0.0104 | 0.0146 | 0.0212 | 0.0280 | 55% |
| Sr–F | 2.588 | 2 | 0.0052 | 0.0069 | 0.0109 | 0.0154 | 0.0224 | 0.0295 | 51% |
| Sr–F | 2.635 | 2 | 0.0059 | 0.0093 | 0.0158 | 0.0228 | 0.0335 | 0.0443 | 37% |
| Sr–F | 2.654 | 2 | 0.0048 | 0.0070 | 0.0114 | 0.0163 | 0.0237 | 0.0313 | 44% |

Where a shell is narrow, a measurement sees its thermal σ² and the static variance of its lengths added together. By kind, and split at any gap of over 0.2 Å, these are:

| Pair | Contacts in the primitive cell | Mean length (Å) | Static variance (Å²) | Thermal σ² at 20 K (Å²) | At 300 K | Range of lengths (Å) | Range of σ² at 300 K |
| --- | --- | --- | --- | --- | --- | --- | --- |
| V–F | 30 | 1.846 | 0.0076 | 0.0022 | 0.0028 | 1.732 to 2.012 | 0.0018 to 0.0049 |
| Sr–F | 22 | 2.517 | 0.0087 | 0.0044 | 0.0124 | 2.336 to 2.654 | 0.0057 to 0.0228 |

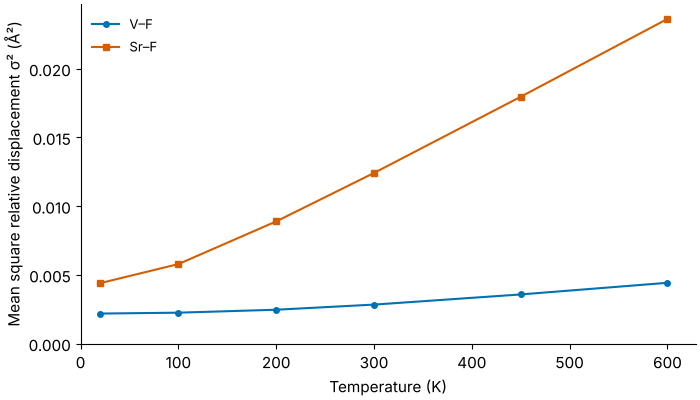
The mean σ² of each kind of near contact in S10. A stiff bond has a small value that rises slowly.

#### Pair distribution

Every pair within 13.5 Å adds a Gaussian of variance σ² at its distance. With ρᵢⱼ(r) the pairs of two elements per Å and per atom, each counted from both of its atoms, ρ the atoms per Å³ and w an element's weight, G(r) = Σ wᵢ·wⱼ·ρᵢⱼ(r)/(⟨w⟩²·r) − 4πr·ρ. Here ρ = 1/13.609. For X-rays w is taken as the atomic number, and for neutrons it is the natural element's scattering length in pymatgen's table. That length is negative for V, whose pairs with the other elements give negative peaks. At 300 K, in 1/Å²:

| r (Å) | X-rays | neutrons |
| --- | --- | --- |
| 1.20 | −1.11 | −1.11 |
| 1.30 | −1.20 | −1.20 |
| 1.40 | −1.29 | −1.29 |
| 1.50 | −1.39 | −1.39 |
| 1.60 | −1.46 | −1.48 |
| 1.70 | 0.24 | −1.72 |
| 1.80 | 3.09 | −2.05 |
| 1.90 | 0.65 | −1.95 |
| 2.00 | −0.41 | −1.96 |
| 2.10 | −1.65 | −1.95 |
| 2.20 | −1.83 | −1.84 |
| 2.30 | −0.95 | −0.79 |
| 2.40 | 0.68 | 1.80 |
| 2.50 | 1.88 | 4.88 |
| 2.60 | 1.79 | 6.03 |
| 2.70 | 0.57 | 4.27 |
| 2.80 | −0.70 | 1.82 |
| 2.90 | −1.35 | 0.50 |
| 3.00 | −1.61 | −0.05 |
| 3.10 | −1.77 | −0.36 |
| 3.20 | −1.89 | −0.63 |
| 3.30 | −1.93 | −0.92 |
| 3.40 | −1.60 | −1.01 |
| 3.50 | −0.46 | −0.86 |
| 3.60 | 0.77 | −1.48 |
| 3.70 | 0.77 | −1.04 |
| 3.80 | 0.01 | −0.76 |
| 3.90 | −0.56 | −1.19 |
| 4.00 | −0.23 | −1.30 |
| 4.10 | 1.66 | −1.17 |
| 4.20 | 3.35 | −0.94 |
| 4.30 | 2.08 | −0.60 |
| 4.40 | 0.78 | −0.34 |
| 4.50 | 0.45 | −0.18 |
| 4.60 | 0.41 | 0.09 |
| 4.70 | 0.50 | 0.69 |
| 4.80 | 0.75 | 1.53 |
| 4.90 | 1.06 | 2.23 |
| 5.00 | 1.21 | 2.49 |
| 5.10 | 0.89 | 2.20 |
| 5.20 | 0.09 | 1.54 |
| 5.30 | −0.81 | 0.75 |
| 5.40 | −1.41 | −0.01 |
| 5.50 | −1.70 | −0.64 |
| 5.60 | −1.72 | −0.99 |
| 5.70 | −1.29 | −1.06 |
| 5.80 | −0.42 | −0.91 |
| 5.90 | 0.50 | −0.60 |
| 6.00 | 0.89 | −0.29 |
| 6.10 | 0.49 | −0.27 |
| 6.20 | −0.11 | −0.45 |
| 6.30 | −0.44 | −0.59 |
| 6.40 | −0.62 | −0.77 |
| 6.50 | −0.81 | −1.04 |
| 6.60 | −0.93 | −1.18 |
| 6.70 | −0.93 | −1.01 |
| 6.80 | −0.75 | −0.56 |
| 6.90 | −0.42 | 0.05 |
| 7.00 | −0.07 | 0.66 |
| 7.10 | 0.24 | 1.11 |
| 7.20 | 0.51 | 1.34 |
| 7.30 | 0.54 | 1.35 |
| 7.40 | 0.39 | 1.26 |
| 7.50 | 0.38 | 1.14 |
| 7.60 | 0.58 | 0.92 |
| 7.70 | 0.95 | 0.55 |
| 7.80 | 1.35 | 0.09 |
| 7.90 | 1.29 | −0.29 |
| 8.00 | 0.79 | −0.47 |

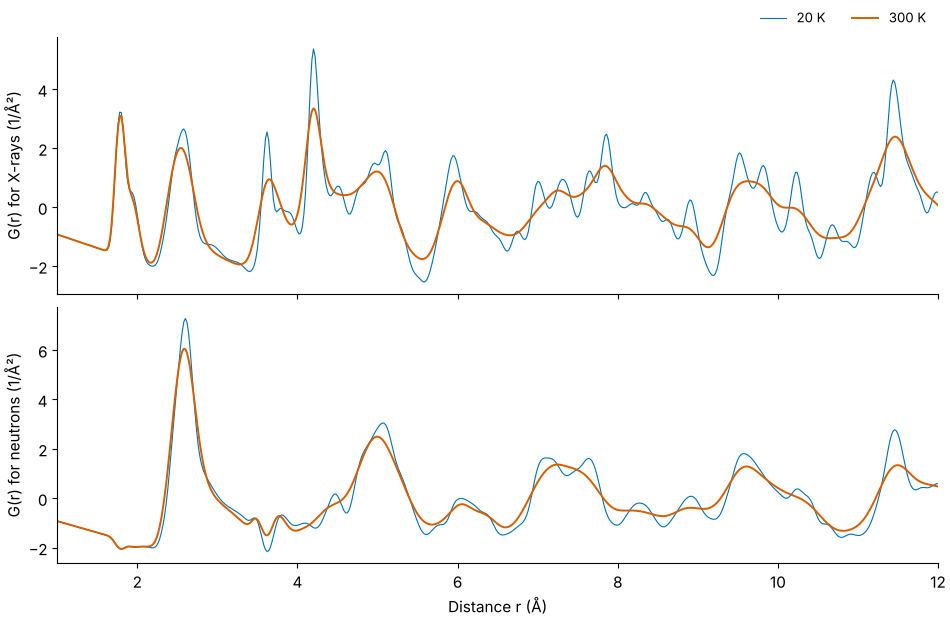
The reduced pair distribution function of S10 at 20 and 300 K, weighted for X-rays and for neutrons. The peaks' widths come from harmonic vibration alone, with no instrument's blur.

#### Kinetic energies and isotopes

An atom's kinetic energy K is half of its share of every mode's energy, and its mean force constant is its mass times its mean square angular frequency. K exceeds the classical 3kT/2 by an amount that, when hot, goes as the force constant over the mass, so among one element's sites the stiffest draws the heavy isotopes most. Modes too soft to count elsewhere are given their classical energy here. For a nominal isotope one unit heavier than the element's mean mass m, whether or not it has one, ln β = (K/kT − 3/2)/(m + 1), to first order in the mass. For the first site below at 300 K that is (48.241/25.852 − 1.5)/(19.00 + 1) = 18.30×10⁻³. Between two phases at equilibrium the difference of their 1000 ln β is the vibrational part of the fractionation, per thousand. In the heaviest elements the nucleus's size matters more.

| Element | Atoms | Nearest neighbour (Å) | K at 20 K (meV) | K at 300 K | K at 600 K | Force constant (N/m) | 1000 ln β at 300 K | At 600 K |
| --- | --- | --- | --- | --- | --- | --- | --- | --- |
| F | 2 | 1.754 | 28.476 | 48.241 | 82.734 | 162 | 18.30 | 5.01 |
| F | 2 | 1.788 | 30.720 | 48.669 | 82.884 | 165 | 19.13 | 5.15 |
| F | 2 | 1.735 | 28.665 | 48.963 | 83.201 | 177 | 19.70 | 5.46 |
| F | 2 | 1.732 | 29.544 | 49.084 | 83.251 | 178 | 19.93 | 5.51 |
| F | 2 | 1.809 | 28.308 | 47.624 | 82.326 | 148 | 17.11 | 4.61 |
| F | 2 | 1.787 | 29.994 | 48.326 | 82.704 | 160 | 18.47 | 4.98 |
| F | 2 | 1.912 | 27.735 | 46.441 | 81.583 | 124 | 14.82 | 3.89 |
| F | 2 | 1.824 | 27.360 | 47.282 | 82.135 | 142 | 16.45 | 4.43 |
| F | 2 | 1.802 | 27.434 | 47.529 | 82.306 | 148 | 16.93 | 4.59 |
| F | 2 | 1.983 | 30.696 | 47.801 | 82.312 | 146 | 17.45 | 4.60 |
| F | 2 | 1.863 | 27.450 | 47.074 | 81.993 | 137 | 16.05 | 4.29 |
| F | 2 | 1.810 | 27.829 | 47.674 | 82.374 | 150 | 17.21 | 4.66 |
| F | 2 | 1.933 | 30.946 | 48.351 | 82.646 | 157 | 18.52 | 4.92 |
| V | 2 | 1.754 | 35.291 | 51.809 | 84.685 | 596 | 9.70 | 2.65 |
| V | 2 | 1.732 | 35.276 | 51.934 | 84.786 | 606 | 9.80 | 2.69 |
| V | 1 | 1.735 | 34.738 | 51.528 | 84.570 | 588 | 9.50 | 2.61 |
| Sr | 2 | 2.336 | 11.529 | 40.203 | 78.281 | 101 | 0.62 | 0.16 |
| Sr | 1 | 2.433 | 11.943 | 40.331 | 78.347 | 111 | 0.68 | 0.17 |

### Limits

As a test, six supercells were drawn from the harmonic phonons' own distribution of displacements, with zero-point motion. This is the rms force that the harmonic constants miss in them, as a share of the whole, at the first of 100, 300 and 600 K where it passes 40%. The test's supercell is smaller than the phonons', and has harmonic constants of its own. A large share need not shift an element's mean frequency much.

| T (K) | All atoms of S10 | F | V | Sr |
| --- | --- | --- | --- | --- |
| 300 | 33% | 36% | 27% | 46% |
| 600 | 50% | 54% | 41% | 57% |

The motion is harmonic, so the peaks are symmetric. These values have no error bar of their own. The potential has no spins, so magnetic order, its heat capacity and its coupling to the lattice are left out. In S10 50% of the rms force at 600 K isn't harmonic, so its values at that temperature and above are rough. For Sr in S10 46% of the rms force isn't harmonic at 300 K, so that element's motion is rough from there. No separate long-range electric term is added to the phonons, so the splitting of longitudinal from transverse optical modes is missing at Γ and rough near it.

## Optical properties of Sr3V5F26 in polymorph S10

It is one ordered structure, in space group P-1.

#### Set-up

The cell has 34 atoms, and these vectors in Å, which fix the axes x, y and z and all fractional coordinates: a₁ = (5.0718, -0.0379, -0.0142); a₂ = (-1.9215, 9.2901, -0.0355); a₃ = (-0.3964, -3.7717, 9.7719). The ground state is that of r²SCAN+rVV10 in VASP, at 600 eV on a 5×3×3 mesh, with 277 valence electrons. A Hubbard U − J of 4.5 eV on the d shell of V is added, as calculated in VASP for this composition, chosen within the range tried to match HSE06's gap, and the structure is kept as it was relaxed, without a U and with the relaxation's own spins. The spins are parallel, as in the relaxation, which need not be the lowest order.

```
       N       E                     dE             d eps       ncg     rms          rms(c)
DAV:   1     0.736608716081E+04    0.73661E+04   -0.13464E+05 17601   0.204E+03
DAV:   2     0.125505602623E+04   -0.61110E+04   -0.58980E+04 22587   0.117E+03
DAV:   3    -0.174400134853E+03   -0.14295E+04   -0.13309E+04 30063   0.595E+02
DAV:   4    -0.455641748940E+03   -0.28124E+03   -0.27421E+03 31908   0.340E+02
DAV:   5    -0.489581999366E+03   -0.33940E+02   -0.33118E+02 31971   0.104E+02
DAV:   6    -0.494563582805E+03   -0.49816E+01   -0.48020E+01 31908   0.441E+01    0.553E+01
DAV:   7    -0.320056217215E+03    0.17451E+03   -0.12278E+02 28803   0.805E+01    0.305E+01
DAV:   8    -0.312427034038E+03    0.76292E+01   -0.75008E+01 30657   0.586E+01    0.211E+01
DAV:   9    -0.314305614995E+03   -0.18786E+01   -0.81246E+00 31116   0.223E+01    0.201E+01
DAV:  10    -0.315120786194E+03   -0.81517E+00   -0.19725E+00 31674   0.112E+01    0.126E+01
DAV:  11    -0.315553613448E+03   -0.43283E+00   -0.91598E-01 29532   0.106E+01    0.420E+00
DAV:  12    -0.315635566243E+03   -0.81953E-01   -0.18861E-01 31152   0.365E+00    0.267E+00
DAV:  13    -0.315667797652E+03   -0.32231E-01   -0.96076E-02 30162   0.382E+00    0.140E+00
DAV:  14    -0.315674123717E+03   -0.63261E-02   -0.24975E-02 30225   0.198E+00    0.935E-01
DAV:  15    -0.315673055527E+03    0.10682E-02   -0.60642E-03 30702   0.742E-01    0.318E-01
DAV:  16    -0.315673544018E+03   -0.48849E-03   -0.14365E-03 31098   0.317E-01    0.164E-01
DAV:  17    -0.315673602220E+03   -0.58203E-04   -0.40007E-04 30261   0.165E-01    0.104E-01
DAV:  18    -0.315673776380E+03   -0.17416E-03   -0.40868E-04 25221   0.279E-01    0.680E-02
DAV:  19    -0.315673904950E+03   -0.12857E-03   -0.41718E-04 28452   0.179E-01    0.571E-02
DAV:  20    -0.315674035545E+03   -0.13060E-03   -0.14723E-04 19947   0.121E-01    0.498E-02
DAV:  21    -0.315674261567E+03   -0.22602E-03   -0.40710E-04 20640   0.207E-01    0.428E-02
DAV:  22    -0.315674399412E+03   -0.13785E-03   -0.34163E-04 22917   0.142E-01    0.365E-02
DAV:  23    -0.315674538478E+03   -0.13907E-03   -0.28081E-04 17193   0.170E-01    0.296E-02
DAV:  24    -0.315674677391E+03   -0.13891E-03   -0.58869E-04 22386   0.220E-01    0.223E-02
DAV:  25    -0.315674753052E+03   -0.75661E-04   -0.47074E-04 21432   0.161E-01    0.165E-02
DAV:  26    -0.315674787306E+03   -0.34255E-04   -0.26914E-04 17283   0.140E-01    0.121E-02
DAV:  27    -0.315674795725E+03   -0.84186E-05   -0.98293E-05 16014   0.809E-02
   1 F= -.31567480E+03 E0= -.31567480E+03  d E =-.268643E-13  mag=     5.0001
```

Its density was then held while many empty bands were found on other meshes. ε₂ is the sum of the squared dipoles of all the vertical transitions at each energy, broadened by Gaussians of 0.1 eV, since tetrahedra need too much memory in so large a cell. This treats electrons and holes as independent, so it has no excitons, no local fields and no transitions that need a phonon. These are the optical run's main settings.

```
ENCUT = 600
NBANDS = 280
ISMEAR = 0
SIGMA = 0.1
ISPIN = 2
LDAU = True
LDAUL = -1 2 -1
LDAUU = 0.0 4.5 0.0
METAGGA = R2SCAN
LUSE_VDW = True
BPARAM = 11.95
CPARAM = 0.0093
ICHARG = 11
LOPTICS = True
OMEGAMAX = 120
NEDOS = 12001
CSHIFT = 1e-06
```

#### Convergence

On the 4×2×1 mesh VASP's real part begins with the static tensor:

```
  frequency dependent      REAL DIELECTRIC FUNCTION (independent particle, no local field effects) density-density
     E(ev)        X           Y           Z
    0.000000    2.603751    2.413027    2.505523
```

On the 5×3×2 mesh VASP's real part begins with the static tensor:

```
  frequency dependent      REAL DIELECTRIC FUNCTION (independent particle, no local field effects) density-density
     E(ev)        X           Y           Z
    0.000000    2.621232    2.429997    2.526071
```

| Mesh | Distinct points | Bands | Complete to (eV) | Least direct gap (eV) | ε₁(0) along x | Along y | Along z | Mean |
| --- | --- | --- | --- | --- | --- | --- | --- | --- |
| 4×2×1 | 6 | 285 | 27.59 | 2.804 | 2.604 | 2.413 | 2.505 | 2.507 |
| 5×3×2 | 16 | 300 | 28.94 | 2.804 | 2.621 | 2.430 | 2.526 | 2.526 |

A run is complete up to its top band's lowest level, measured from the valence top. VASP rounds the number of bands up to suit its processors, so two meshes can have unlike numbers. The finer mesh is the one used from here on. As a check, the static limit was also summed directly from the dipoles at the mesh's points, as ε = 1 + (8π e²/V) Σ w r²/ΔE, where r² is the squared dipole as a mean over x, y and z, with e² = 14.400 eV Å, V = 458.87 Å³ and w each point's weight with its spins. That gives 2.526, against 2.526 from VASP. Up to 25 eV, where both runs are complete, this sum is 2.371 on the coarser mesh and 2.372 on the finer. The table shows how this sum and the oscillator strengths build up with the transitions' energy.

| Up to (eV) | ε₁(0) so far | Electrons' worth of strength |
| --- | --- | --- |
| 3 | 1.001 | 0.00 |
| 4 | 1.005 | 0.02 |
| 5 | 1.024 | 0.16 |
| 6 | 1.199 | 1.96 |
| 7 | 1.366 | 4.29 |
| 8 | 1.502 | 6.85 |
| 9 | 1.680 | 11.13 |
| 10 | 1.823 | 15.40 |
| 12 | 1.919 | 19.26 |
| 14 | 2.017 | 24.74 |
| 16 | 2.086 | 29.84 |
| 18 | 2.136 | 34.66 |
| 20 | 2.189 | 40.98 |
| 22 | 2.241 | 48.68 |
| 24 | 2.322 | 63.09 |
| 26 | 2.408 | 80.90 |
| 28 | 2.448 | 90.36 |
| 30 | 2.475 | 98.00 |
| all | 2.526 | 124.49 |

A complete set of bands would give about the cell's 277 electrons, so 153 are missing, all in transitions above 28.94 eV. One electron's strength at the energy ΔE adds (4π e² ħ²/mV)/ΔE² = 3.00 eV²/ΔE² to the static permittivity. So the permittivity here is too low, by at most 153 × 3.00/28.94² = 0.55, and by less as far as those transitions lie higher.

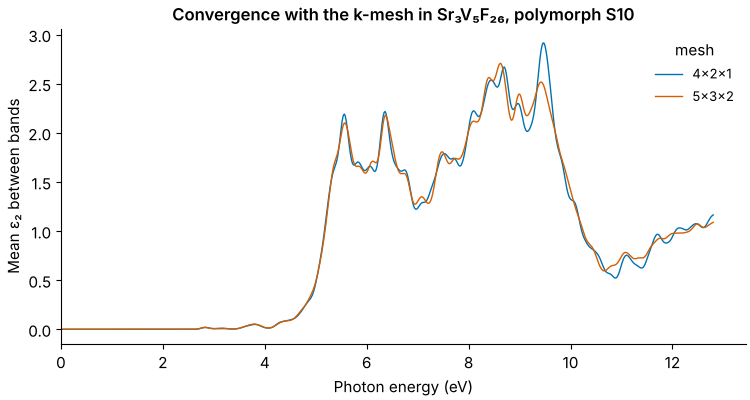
The mean ε₂ of transitions between bands on each k-mesh, as calculated, with no shift and no further smoothing.

#### The gap

The band edges were sought on the finer mesh and in a further run at the held density, at Γ and at the points where the band edges lay without a U. These are VASP's levels in eV round the gap, where the edges and the least direct gap lie.

```
 spin component 1
 k-point     2 :       0.2000    0.0000    0.0000
  band No.  band energies     occupation
    140      -0.5609      1.00000
    141       0.0245      1.00000
    142       2.8320      0.00000
    143       2.8711      0.00000
 spin component 1
 k-point     3 :      -0.4000    0.0000    0.3333
  band No.  band energies     occupation
    140      -0.5595      1.00000
    141       0.0186      1.00000
    142       2.8252      0.00000
    143       2.8754      0.00000
 spin component 1
 k-point     1 :       0.0000    0.0000    0.0000
  band No.  band energies     occupation
    140      -0.5626      1.00000
    141       0.0243      1.00000
    142       2.8287      0.00000
    143       2.8772      0.00000
```

So r²SCAN+rVV10+U has the valence top at (0.2, 0, 0), spin 1 and the conduction bottom at (-0.4, 0, 0.333), spin 1, and its gap is 2.8252 − 0.0245 = 2.801 eV. The least direct gap is 2.804 eV, at Γ, spin 1.

A semilocal functional tends to make gaps too narrow, so the levels were calculated again in the hybrid HSE06, with no U. A gap needs fewer k-points than a spectrum does. It was run at 500 eV on a 3×2×2 mesh, with the points where the band edges lay without a U added at no weight where the mesh lacks them. r²SCAN+U was run first with the same settings and no rVV10, to give the starting orbitals and a gap to compare with.

```
 spin component 1
 k-point     1 :       0.0000    0.0000    0.0000
  band No.  band energies     occupation
    140      -0.5637      1.00000
    141       0.0239      1.00000
    142       2.8332      0.00000
    143       2.8817      0.00000
 k-point     2 :       0.3333    0.0000    0.0000
  band No.  band energies     occupation
    140      -0.5621      1.00000
    141       0.0232      1.00000
    142       2.8409      0.00000
    143       2.8689      0.00000
 k-point     3 :       0.0000    0.5000    0.0000
  band No.  band energies     occupation
    140      -0.5630      1.00000
    141       0.0227      1.00000
    142       2.8344      0.00000
    143       2.8931      0.00000
 k-point     4 :       0.3333    0.5000    0.0000
  band No.  band energies     occupation
    140      -0.5604      1.00000
    141       0.0234      1.00000
    142       2.8459      0.00000
    143       2.8762      0.00000
 k-point     5 :       0.0000    0.0000    0.5000
  band No.  band energies     occupation
    140      -0.5797      1.00000
    141       0.0208      1.00000
    142       2.8545      0.00000
    143       2.8614      0.00000
 k-point     6 :       0.3333    0.0000    0.5000
  band No.  band energies     occupation
    140      -0.5595      1.00000
    141       0.0187      1.00000
    142       2.8326      0.00000
    143       2.8783      0.00000
 k-point     7 :       0.0000    0.5000    0.5000
  band No.  band energies     occupation
    140      -0.5719      1.00000
    141       0.0201      1.00000
    142       2.8555      0.00000
    143       2.8760      0.00000
 k-point     8 :       0.3333    0.5000    0.5000
  band No.  band energies     occupation
    140      -0.5535      1.00000
    141       0.0194      1.00000
    142       2.8356      0.00000
    143       2.8887      0.00000
 k-point     9 :       0.2000    0.0000    0.0000
  band No.  band energies     occupation
    140      -0.5623      1.00000
    141       0.0243      1.00000
    142       2.8364      0.00000
    143       2.8758      0.00000
 k-point    10 :      -0.4000    0.0000    0.3333
  band No.  band energies     occupation
    140      -0.5615      1.00000
    141       0.0183      1.00000
    142       2.8296      0.00000
    143       2.8798      0.00000
 spin component 2
 k-point     1 :       0.0000    0.0000    0.0000
  band No.  band energies     occupation
    135      -1.1341      1.00000
    136      -0.9253      1.00000
    137       3.6632      0.00000
    138       3.6958      0.00000
 k-point     2 :       0.3333    0.0000    0.0000
  band No.  band energies     occupation
    135      -1.3567      1.00000
    136      -0.8643      1.00000
    137       3.6648      0.00000
    138       3.6817      0.00000
 k-point     3 :       0.0000    0.5000    0.0000
  band No.  band energies     occupation
    135      -1.1308      1.00000
    136      -0.9263      1.00000
    137       3.6639      0.00000
    138       3.7070      0.00000
 k-point     4 :       0.3333    0.5000    0.0000
  band No.  band energies     occupation
    135      -1.3513      1.00000
    136      -0.8660      1.00000
    137       3.6714      0.00000
    138       3.6909      0.00000
 k-point     5 :       0.0000    0.0000    0.5000
  band No.  band energies     occupation
    135      -1.1293      1.00000
    136      -0.9265      1.00000
    137       3.6797      0.00000
    138       3.6814      0.00000
 k-point     6 :       0.3333    0.0000    0.5000
  band No.  band energies     occupation
    135      -1.3520      1.00000
    136      -0.8658      1.00000
    137       3.6567      0.00000
    138       3.6905      0.00000
 k-point     7 :       0.0000    0.5000    0.5000
  band No.  band energies     occupation
    135      -1.1341      1.00000
    136      -0.9250      1.00000
    137       3.6816      0.00000
    138       3.6942      0.00000
 k-point     8 :       0.3333    0.5000    0.5000
  band No.  band energies     occupation
    135      -1.3559      1.00000
    136      -0.8651      1.00000
    137       3.6611      0.00000
    138       3.7030      0.00000
 k-point     9 :       0.2000    0.0000    0.0000
  band No.  band energies     occupation
    135      -1.2584      1.00000
    136      -0.8905      1.00000
    137       3.6637      0.00000
    138       3.6889      0.00000
 k-point    10 :      -0.4000    0.0000    0.3333
  band No.  band energies     occupation
    135      -1.3641      1.00000
    136      -0.8586      1.00000
    137       3.6538      0.00000
    138       3.6910      0.00000
```

Its gap is 2.8296 − 0.0243 = 2.805 eV, and its least direct gap among these few points 2.809 eV. The hybrid then took these settings and cycles.

```
ENCUT = 500
NBANDS = 168
ISPIN = 2
GGA = PE
LHFCALC = True
HFSCREEN = 0.20787
PRECFOCK = Fast
```

```
       N       E                     dE             d eps       ncg     rms          rms(c)
DAV:   1    -0.284027612526E+03   -0.28403E+03   -0.36484E+00 10752   0.169E+01    0.305E+00
DAV:   2    -0.284027759731E+03   -0.14720E-03   -0.36812E-01 12828   0.521E+00    0.438E+00
DAV:   3    -0.284028088172E+03   -0.32844E-03   -0.58553E-02 13236   0.200E+00    0.431E+00
DAV:   4    -0.284028541197E+03   -0.45303E-03   -0.60182E-03  8904   0.606E-01    0.352E+00
DAV:   5    -0.284026746443E+03    0.17948E-02   -0.20332E-03  6180   0.634E-01    0.266E+00
DAV:   6    -0.284026088758E+03    0.65768E-03   -0.12610E-03  4620   0.338E-01    0.205E+00
DAV:   7    -0.284025815902E+03    0.27286E-03   -0.15845E-03  4812   0.344E-01
   1 F= -.28402582E+03 E0= -.28402582E+03  d E =-.971766E-17  mag=     5.0000
```

These are its levels at every point that was run.

```
 spin component 1
 k-point     1 :       0.0000    0.0000    0.0000
  band No.  band energies     occupation
    140      -0.5798      1.00000
    141       0.0226      1.00000
    142       2.8340      0.00000
    143       2.8860      0.00000
 k-point     2 :       0.3333    0.0000    0.0000
  band No.  band energies     occupation
    140      -0.5913      1.00000
    141       0.0228      1.00000
    142       2.8433      0.00000
    143       2.8727      0.00000
 k-point     3 :       0.0000    0.5000    0.0000
  band No.  band energies     occupation
    140      -0.5802      1.00000
    141       0.0227      1.00000
    142       2.8351      0.00000
    143       2.9005      0.00000
 k-point     4 :       0.3333    0.5000    0.0000
  band No.  band energies     occupation
    140      -0.5906      1.00000
    141       0.0222      1.00000
    142       2.8489      0.00000
    143       2.8818      0.00000
 k-point     5 :       0.0000    0.0000    0.5000
  band No.  band energies     occupation
    140      -0.6084      1.00000
    141       0.0197      1.00000
    142       2.8581      0.00000
    143       2.8627      0.00000
 k-point     6 :       0.3333    0.0000    0.5000
  band No.  band energies     occupation
    140      -0.5772      1.00000
    141       0.0192      1.00000
    142       2.8338      0.00000
    143       2.8834      0.00000
 k-point     7 :       0.0000    0.5000    0.5000
  band No.  band energies     occupation
    140      -0.6032      1.00000
    141       0.0201      1.00000
    142       2.8590      0.00000
    143       2.8804      0.00000
 k-point     8 :       0.3333    0.5000    0.5000
  band No.  band energies     occupation
    140      -0.5746      1.00000
    141       0.0192      1.00000
    142       2.8370      0.00000
    143       2.8960      0.00000
 k-point     9 :       0.2000    0.0000    0.0000
  band No.  band energies     occupation
    140      -0.5847      1.00000
    141       0.0230      1.00000
    142       2.8379      0.00000
    143       2.8799      0.00000
 k-point    10 :      -0.4000    0.0000    0.3333
  band No.  band energies     occupation
    140      -0.5832      1.00000
    141       0.0198      1.00000
    142       2.8306      0.00000
    143       2.8851      0.00000
 spin component 2
 k-point     1 :       0.0000    0.0000    0.0000
  band No.  band energies     occupation
    135      -2.2431      1.00000
    136      -2.0767      1.00000
    137       3.4796      0.00000
    138       3.5213      0.00000
 k-point     2 :       0.3333    0.0000    0.0000
  band No.  band energies     occupation
    135      -2.4896      1.00000
    136      -2.0151      1.00000
    137       3.4848      0.00000
    138       3.5066      0.00000
 k-point     3 :       0.0000    0.5000    0.0000
  band No.  band energies     occupation
    135      -2.2396      1.00000
    136      -2.0778      1.00000
    137       3.4800      0.00000
    138       3.5353      0.00000
 k-point     4 :       0.3333    0.5000    0.0000
  band No.  band energies     occupation
    135      -2.4833      1.00000
    136      -2.0171      1.00000
    137       3.4907      0.00000
    138       3.5169      0.00000
 k-point     5 :       0.0000    0.0000    0.5000
  band No.  band energies     occupation
    135      -2.2375      1.00000
    136      -2.0781      1.00000
    137       3.5010      0.00000
    138       3.5016      0.00000
 k-point     6 :       0.3333    0.0000    0.5000
  band No.  band energies     occupation
    135      -2.4819      1.00000
    136      -2.0168      1.00000
    137       3.4757      0.00000
    138       3.5168      0.00000
 k-point     7 :       0.0000    0.5000    0.5000
  band No.  band energies     occupation
    135      -2.2429      1.00000
    136      -2.0763      1.00000
    137       3.5011      0.00000
    138       3.5184      0.00000
 k-point     8 :       0.3333    0.5000    0.5000
  band No.  band energies     occupation
    135      -2.4877      1.00000
    136      -2.0160      1.00000
    137       3.4794      0.00000
    138       3.5305      0.00000
 k-point     9 :       0.2000    0.0000    0.0000
  band No.  band energies     occupation
    135      -2.3812      1.00000
    136      -2.0407      1.00000
    137       3.4818      0.00000
    138       3.5141      0.00000
 k-point    10 :      -0.4000    0.0000    0.3333
  band No.  band energies     occupation
    135      -2.4812      1.00000
    136      -2.0102      1.00000
    137       3.4728      0.00000
    138       3.5179      0.00000
```

The valence top lies at (0.2, 0, 0) in spin 1 and the conduction bottom at (-0.4, 0, 0.333) in spin 1, so the gap is 2.8306 − 0.0230 = 2.808 eV. Among these points the least direct gap is 2.811 eV, at (-0.4, 0, 0.333). At the same settings the hybrid thus changes the gap by +0.002 eV. Those settings, with no rVV10, a lower cutoff and fewer points, take the gap from r²SCAN+rVV10+U's 2.801 to 2.805 eV, which no error bar here covers. Against the gap of the spectrum's own bands, HSE06's lies 2.8076 − 2.8007 = 0.0069 eV higher. Moving all their empty levels up by that puts their least direct gap at 2.804 + 0.007 = 2.81 eV.

U was chosen so that r²SCAN+U gives HSE06's gap in this composition, so the two gaps agree largely by construction.

These are the gaps within each spin, from the levels of those two runs.

| Spin | r²SCAN+U (eV) | HSE06 (eV) | Change |
| --- | --- | --- | --- |
| 1 | 2.805 | 2.808 | +0.003 |
| 2 | 4.512 | 5.483 | +0.971 |

So one shift doesn't suit every transition. The table of error bars also has the values with all of them moved by 0.971 eV, which shows what that could do to the permittivity and index, and doesn't apply to the edge.

For an error bar both were run again on a 2×1×1 mesh. First r²SCAN+U, then HSE06:

```
 spin component 1
 k-point     3 :       0.2000    0.0000    0.0000
  band No.  band energies     occupation
    140      -0.5625      1.00000
    141       0.0241      1.00000
    142       2.8344      0.00000
    143       2.8734      0.00000
 spin component 1
 k-point     4 :      -0.4000    0.0000    0.3333
  band No.  band energies     occupation
    140      -0.5608      1.00000
    141       0.0180      1.00000
    142       2.8276      0.00000
    143       2.8775      0.00000
```

```
 spin component 1
 k-point     1 :       0.0000    0.0000    0.0000
  band No.  band energies     occupation
    140      -0.5809      1.00000
    141       0.0222      1.00000
    142       2.8363      0.00000
    143       2.8878      0.00000
 spin component 1
 k-point     4 :      -0.4000    0.0000    0.3333
  band No.  band energies     occupation
    140      -0.5860      1.00000
    141       0.0165      1.00000
    142       2.8315      0.00000
    143       2.8864      0.00000
```

Here the gaps are 2.8276 − 0.0241 = 2.804 eV and 2.8315 − 0.0222 = 2.809 eV, so the hybrid's change is +0.006 eV. HSE06's gaps on the two meshes differ by |2.8076 − 2.8093| = 0.0017 eV.

Spin–orbit coupling was left out, since without a U no p, d or f shell of arsenic or a heavier element makes up 5% of either band edge.

#### Which transitions are allowed

A transition's oscillator strength along an axis is f = ΔE |r|² / (ħ²/2m), with r the dipole between its two states, read from VASP's file WAVEDER. It is added up over degenerate levels, for one spin. ħ²/2m is 3.810 eV Å². Here and below, physical constants are CODATA's. V1 is the highest filled band and C1 the lowest empty one. Here a transition counts as allowed if f reaches 0.05 along some axis, as forbidden if it stays under 0.001, and as weak in between. These are the lowest at the points of the further run, among those from at most the 11 highest filled bands to at most the 7 lowest empty ones, with r²SCAN+rVV10+U's own energies.

At Γ:

| ΔE (eV) | Spin | From | To | r² along x, y, z (Å²) | f along x | f along y | f along z | Kind |
| --- | --- | --- | --- | --- | --- | --- | --- | --- |
| 2.804 | 1 | V1 (V d 58% and F p 42%) | C1 (V d 85% and F p 13%) | 0.0000, 0.0000, 0.0000 | 0.0000 | 0.0000 | 0.0000 | forbidden |
| 2.853 | 1 | V1 (V d 58% and F p 42%) | C2 (V d 84% and F p 15%) | 0.0037, 0.0050, 0.0004 | 0.0028 | 0.0037 | 0.0003 | weak |
| 2.939 | 1 | V1 (V d 58% and F p 42%) | C3 (V d 85% and F p 13%) | 0.0000, 0.0000, 0.0000 | 0.0000 | 0.0000 | 0.0000 | forbidden |
| 2.948 | 1 | V1 (V d 58% and F p 42%) | C4 (V d 85% and F p 14%) | 0.0000, 0.0001, 0.0000 | 0.0000 | 0.0001 | 0.0000 | forbidden |
| 3.098 | 1 | V1 (V d 58% and F p 42%) | C5+6 (V d 84% and F p 15%) | 0.0013, 0.0003, 0.0001 | 0.0010 | 0.0003 | 0.0001 | weak |
| 3.131 | 1 | V1 (V d 58% and F p 42%) | C7 (V d 85% and F p 14%) | 0.0000, 0.0000, 0.0000 | 0.0000 | 0.0000 | 0.0000 | forbidden |
| 3.391 | 1 | V2 (V d 58% and F p 42%) | C1 (V d 85% and F p 13%) | 0.0000, 0.0009, 0.0004 | 0.0000 | 0.0008 | 0.0004 | forbidden |
| 3.440 | 1 | V2 (V d 58% and F p 42%) | C2 (V d 84% and F p 15%) | 0.0000, 0.0000, 0.0000 | 0.0000 | 0.0000 | 0.0000 | forbidden |
| 3.469 | 1 | V3 (V d 59% and F p 41%) | C1 (V d 85% and F p 13%) | 0.0000, 0.0000, 0.0000 | 0.0000 | 0.0000 | 0.0000 | forbidden |
| 3.517 | 1 | V3 (V d 59% and F p 41%) | C2 (V d 84% and F p 15%) | 0.0001, 0.0009, 0.0000 | 0.0001 | 0.0009 | 0.0000 | forbidden |
| 3.526 | 1 | V2 (V d 58% and F p 42%) | C3 (V d 85% and F p 13%) | 0.0000, 0.0002, 0.0000 | 0.0000 | 0.0001 | 0.0000 | forbidden |
| 3.535 | 1 | V2 (V d 58% and F p 42%) | C4 (V d 85% and F p 14%) | 0.0000, 0.0000, 0.0000 | 0.0000 | 0.0000 | 0.0000 | forbidden |

At (0.2, 0, 0):

| ΔE (eV) | Spin | From | To | r² along x, y, z (Å²) | f along x | f along y | f along z | Kind |
| --- | --- | --- | --- | --- | --- | --- | --- | --- |
| 2.807 | 1 | V1 (V d 58% and F p 42%) | C1 (V d 85% and F p 14%) | 0.0033, 0.0021, 0.0026 | 0.0024 | 0.0015 | 0.0019 | weak |
| 2.847 | 1 | V1 (V d 58% and F p 42%) | C2 (V d 84% and F p 15%) | 0.0009, 0.0016, 0.0000 | 0.0007 | 0.0012 | 0.0000 | weak |
| 2.949 | 1 | V1 (V d 58% and F p 42%) | C3 (V d 85% and F p 14%) | 0.0005, 0.0005, 0.0005 | 0.0004 | 0.0004 | 0.0004 | forbidden |
| 2.960 | 1 | V1 (V d 58% and F p 42%) | C4 (V d 85% and F p 14%) | 0.0005, 0.0000, 0.0001 | 0.0004 | 0.0000 | 0.0001 | forbidden |
| 3.082 | 1 | V1 (V d 58% and F p 42%) | C5 (V d 84% and F p 15%) | 0.0005, 0.0002, 0.0000 | 0.0004 | 0.0002 | 0.0000 | forbidden |
| 3.091 | 1 | V1 (V d 58% and F p 42%) | C6 (V d 84% and F p 15%) | 0.0005, 0.0002, 0.0000 | 0.0004 | 0.0002 | 0.0000 | forbidden |
| 3.146 | 1 | V1 (V d 58% and F p 42%) | C7 (V d 84% and F p 14%) | 0.0000, 0.0001, 0.0000 | 0.0000 | 0.0001 | 0.0000 | forbidden |
| 3.393 | 1 | V2 (V d 57% and F p 42%) | C1 (V d 85% and F p 14%) | 0.0001, 0.0005, 0.0003 | 0.0001 | 0.0004 | 0.0002 | forbidden |
| 3.432 | 1 | V2 (V d 57% and F p 42%) | C2 (V d 84% and F p 15%) | 0.0000, 0.0003, 0.0000 | 0.0000 | 0.0002 | 0.0000 | forbidden |
| 3.480 | 1 | V3 (V d 59% and F p 40%) | C1 (V d 85% and F p 14%) | 0.0001, 0.0001, 0.0002 | 0.0001 | 0.0001 | 0.0001 | forbidden |
| 3.519 | 1 | V3 (V d 59% and F p 40%) | C2 (V d 84% and F p 15%) | 0.0001, 0.0011, 0.0000 | 0.0001 | 0.0010 | 0.0000 | weak |
| 3.534 | 1 | V2 (V d 57% and F p 42%) | C3 (V d 85% and F p 14%) | 0.0000, 0.0001, 0.0000 | 0.0000 | 0.0001 | 0.0000 | forbidden |

At (-0.4, 0, 0.333):

| ΔE (eV) | Spin | From | To | r² along x, y, z (Å²) | f along x | f along y | f along z | Kind |
| --- | --- | --- | --- | --- | --- | --- | --- | --- |
| 2.807 | 1 | V1 (V d 58% and F p 41%) | C1 (V d 85% and F p 14%) | 0.0043, 0.0021, 0.0045 | 0.0032 | 0.0015 | 0.0033 | weak |
| 2.857 | 1 | V1 (V d 58% and F p 41%) | C2 (V d 84% and F p 15%) | 0.0001, 0.0003, 0.0000 | 0.0001 | 0.0002 | 0.0000 | forbidden |
| 2.967 | 1 | V1 (V d 58% and F p 41%) | C3 (V d 85% and F p 14%) | 0.0001, 0.0001, 0.0001 | 0.0001 | 0.0001 | 0.0001 | forbidden |
| 2.978 | 1 | V1 (V d 58% and F p 41%) | C4 (V d 84% and F p 15%) | 0.0001, 0.0001, 0.0002 | 0.0001 | 0.0001 | 0.0001 | forbidden |
| 3.077 | 1 | V1 (V d 58% and F p 41%) | C5 (V d 84% and F p 15%) | 0.0003, 0.0002, 0.0000 | 0.0002 | 0.0002 | 0.0000 | forbidden |
| 3.086 | 1 | V1 (V d 58% and F p 41%) | C6 (V d 84% and F p 15%) | 0.0011, 0.0004, 0.0013 | 0.0009 | 0.0003 | 0.0011 | weak |
| 3.168 | 1 | V1 (V d 58% and F p 41%) | C7 (V d 84% and F p 15%) | 0.0000, 0.0010, 0.0028 | 0.0000 | 0.0009 | 0.0024 | weak |
| 3.385 | 1 | V2 (V d 58% and F p 42%) | C1 (V d 85% and F p 14%) | 0.0001, 0.0002, 0.0000 | 0.0001 | 0.0002 | 0.0000 | forbidden |
| 3.435 | 1 | V2 (V d 58% and F p 42%) | C2 (V d 84% and F p 15%) | 0.0000, 0.0007, 0.0000 | 0.0000 | 0.0006 | 0.0000 | forbidden |
| 3.477 | 1 | V3 (V d 58% and F p 41%) | C1 (V d 85% and F p 14%) | 0.0001, 0.0005, 0.0000 | 0.0001 | 0.0004 | 0.0000 | forbidden |
| 3.527 | 1 | V3 (V d 58% and F p 41%) | C2 (V d 84% and F p 15%) | 0.0000, 0.0000, 0.0000 | 0.0000 | 0.0000 | 0.0000 | forbidden |
| 3.546 | 1 | V2 (V d 58% and F p 42%) | C3 (V d 85% and F p 14%) | 0.0000, 0.0000, 0.0001 | 0.0000 | 0.0000 | 0.0001 | forbidden |

The lowest transition, at Γ, goes from V d 58% and F p 42% to V d 85% and F p 13%. It is forbidden. None of the transitions listed is allowed.

#### The spectrum

These are rows of VASP's imaginary part, every 0.1 eV and then every 0.5, on the 5×3×2 mesh, from just under the gap, before any shift.

```
  frequency dependent IMAGINARY DIELECTRIC FUNCTION (independent particle, no local field effects) density-density
     E(ev)      X         Y         Z
    2.600000    0.000173    0.000128    0.000118
    2.700000    0.005021    0.004118    0.003090
    2.800000    0.022080    0.020570    0.011628
    2.900000    0.016590    0.017497    0.007794
    3.000000    0.007655    0.006089    0.005184
    3.100000    0.009449    0.006589    0.017122
    3.200000    0.003390    0.005465    0.022305
    3.300000    0.000854    0.002549    0.006912
    3.400000    0.001697    0.005593    0.002401
    3.500000    0.006702    0.013174    0.011482
    3.600000    0.023158    0.023007    0.038857
    3.700000    0.053136    0.021711    0.057164
    3.800000    0.081777    0.021242    0.056113
    3.900000    0.064137    0.024502    0.023714
    4.000000    0.024170    0.022228    0.006001
    4.100000    0.012398    0.024849    0.006408
    4.200000    0.020165    0.065768    0.021326
    4.300000    0.039322    0.114978    0.048811
    4.400000    0.049690    0.134874    0.070816
    4.500000    0.079061    0.132410    0.063775
    4.600000    0.141024    0.133691    0.091016
    4.700000    0.228893    0.149907    0.169890
    4.800000    0.341139    0.181228    0.225851
    4.900000    0.458119    0.264632    0.307444
    5.000000    0.561217    0.374495    0.507433
    5.100000    0.834882    0.566287    0.760760
    5.200000    1.659387    0.725317    0.818683
    5.300000    2.617816    0.939634    0.974802
    5.400000    2.665277    1.061401    1.509904
    5.500000    2.367244    1.398633    2.170389
    5.600000    2.476257    1.709051    2.064999
    5.700000    2.377817    1.583158    1.482749
    5.800000    2.281842    1.391064    1.292310
    5.900000    2.165005    1.322657    1.410199
    6.000000    2.186127    1.199592    1.402151
    6.100000    2.529774    1.134301    1.473536
    6.200000    2.293846    1.110264    1.683601
    6.300000    2.353726    1.557297    2.069172
    6.400000    2.513468    1.929034    2.030062
    6.500000    2.418527    1.705858    1.557659
    6.600000    2.097058    1.450958    1.398977
    6.700000    1.854573    1.337909    1.553054
    6.800000    1.652472    1.314536    1.639248
    6.900000    1.309952    1.155410    1.453394
    7.000000    1.172250    1.214392    1.500423
    7.100000    1.140038    1.394778    1.509190
    7.200000    1.200816    1.395716    1.258937
    7.300000    1.457396    1.449449    1.265263
    7.400000    1.851242    1.562691    1.700153
    7.500000    1.965255    1.576775    1.857127
    7.600000    1.798509    1.525111    1.741941
    7.700000    1.778587    1.644885    1.769315
    7.800000    1.659157    1.797598    1.743185
    7.900000    1.839732    1.872150    1.731479
    8.000000    2.292147    1.975839    1.773438
    8.100000    2.407420    2.068034    1.862869
    8.200000    2.366785    1.946058    2.066866
    8.300000    2.741105    1.918287    2.445701
    8.400000    2.983327    2.009596    2.679982
    8.500000    2.894889    2.148465    2.574449
    8.600000    3.241282    2.253045    2.615597
    8.700000    3.122167    1.988597    2.576032
    8.800000    2.332694    1.879690    2.364039
    8.900000    2.038946    2.177937    2.402587
    9.000000    2.249805    2.219673    2.723320
    9.100000    2.036393    2.032247    2.582290
    9.200000    1.997725    2.158483    2.470548
    9.300000    2.191805    2.390342    2.466765
    9.400000    2.281416    2.381084    2.869412
    9.500000    2.233918    2.076622    3.002573
    9.600000    2.191045    1.794438    2.695085
    9.700000    1.981922    1.695528    2.360499
    9.800000    1.554926    1.528986    2.258117
    9.900000    1.259133    1.408475    2.171181
   10.000000    1.026661    1.383421    1.838063
   10.100000    0.888149    1.376404    1.430427
   10.200000    0.930791    1.242633    1.061702
   10.300000    0.858395    1.092023    0.821858
   10.400000    0.744120    1.075335    0.738332
   10.500000    0.632102    0.950306    0.653279
   10.600000    0.495116    0.778414    0.581428
   10.700000    0.484252    0.737739    0.591870
   10.800000    0.570071    0.748953    0.615734
   10.900000    0.642409    0.722124    0.614443
   11.000000    0.673871    0.874302    0.677459
   11.100000    0.653005    0.941234    0.753305
   11.200000    0.616895    0.741489    0.849513
   11.300000    0.634063    0.685982    0.842612
   11.400000    0.654171    0.722578    0.798663
   11.500000    0.755418    0.793757    0.756205
   11.600000    0.861481    0.876264    0.833633
   11.700000    0.960737    0.847555    0.931860
   11.800000    0.956251    0.860102    0.947651
   11.900000    0.945528    0.963593    0.912560
   12.000000    0.967532    1.005954    0.952963
   12.100000    0.951701    0.965567    1.020606
   12.200000    0.937350    0.957203    1.044183
   12.300000    0.925272    1.025432    1.023032
   12.400000    0.909877    1.116710    1.076304
   12.500000    0.963385    1.133589    1.112417
   12.600000    0.900199    1.141540    1.076180
   12.700000    0.899410    1.173020    1.090643
   12.800000    1.024015    1.145244    1.098916
   13.000000    1.064208    1.060380    1.031929
   13.500000    0.867174    1.031260    0.954709
   14.000000    0.812500    1.024540    0.948995
   14.500000    0.846992    0.845265    0.921402
   15.000000    0.855022    0.868228    0.904569
   15.500000    0.709576    0.717075    0.762269
   16.000000    0.690367    0.685302    0.728508
   16.500000    0.604288    0.653994    0.659702
   17.000000    0.606723    0.693707    0.653328
   17.500000    0.627945    0.723666    0.694166
   18.000000    0.639308    0.744600    0.700048
   18.500000    0.677778    0.759022    0.762763
   19.000000    0.758916    0.820642    0.817064
   19.500000    0.869119    0.876594    0.849704
   20.000000    0.858773    0.894368    0.862040
   20.500000    0.819918    0.863343    0.835687
   21.000000    0.895990    0.908539    0.847112
   21.500000    0.861184    0.867044    0.844021
   22.000000    1.082462    0.847245    0.864229
   22.500000    1.188783    0.956291    0.970803
   23.000000    1.874064    1.740625    1.196225
   23.500000    1.589852    2.142682    1.528187
   24.000000    1.755329    2.432521    2.733336
   24.500000    1.833912    1.574014    1.383440
```

Every transition under 30 eV was moved up by the 0.007 eV that brings the gap to HSE06's, with its dipole kept, and ε₁ was found again. That takes the mean static permittivity from 2.53 to 2.52, with principal values from 2.38 to 2.69.

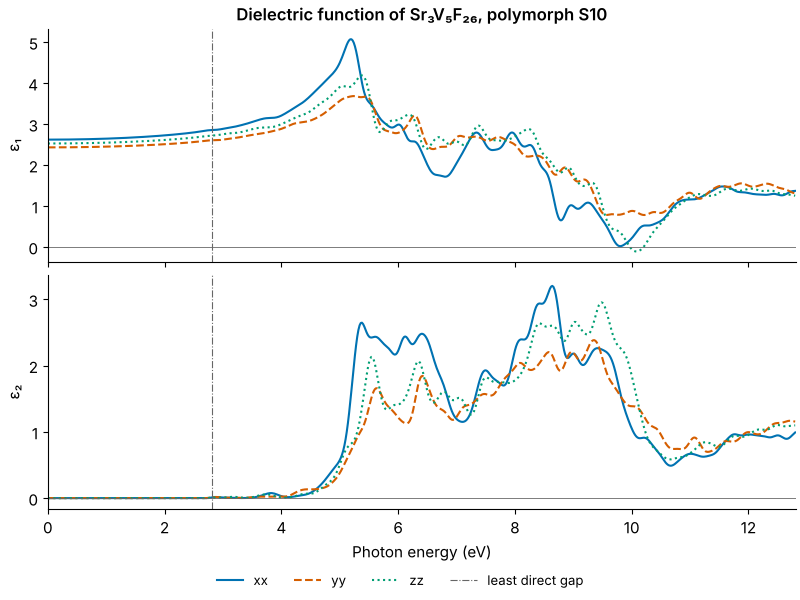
The real (top) and imaginary (bottom) diagonal parts of the dielectric tensor from independent transitions in r²SCAN+rVV10+U, moved up by 0.01 eV to HSE06's gap, smoothed by 0.05 eV.

The table gives the tensor that results, in the axes above, each value as a mean over 0.02 eV. The complex index is n + ik = √ε, the absorption coefficient is α = 4πk/λ, and the reflectance face on is |(√ε − 1)/(√ε + 1)|². In the table n, k and α are those of the mean of the tensor's diagonal, and R is the mean over its three principal polarisations.

| Energy (eV) | ε₁ xx | ε₁ yy | ε₁ zz | ε₁ xy | ε₁ xz | ε₁ yz | ε₂ xx | ε₂ yy | ε₂ zz | ε₂ xy | ε₂ xz | ε₂ yz | n | k | α (1/µm) | R (%) |
| --- | --- | --- | --- | --- | --- | --- | --- | --- | --- | --- | --- | --- | --- | --- | --- | --- |
| 0.0 | 2.62 | 2.43 | 2.53 | 0.05 | 0.07 | 0.09 | 0.00 | 0.00 | 0.00 | 0.00 | 0.00 | 0.00 | 1.589 | 0.000 | 0.00 | 5.2 |
| 0.5 | 2.62 | 2.43 | 2.53 | 0.05 | 0.07 | 0.09 | 0.00 | 0.00 | 0.00 | 0.00 | 0.00 | 0.00 | 1.591 | 0.000 | 0.00 | 5.2 |
| 1.0 | 2.64 | 2.45 | 2.54 | 0.05 | 0.07 | 0.09 | 0.00 | 0.00 | 0.00 | 0.00 | 0.00 | 0.00 | 1.595 | 0.000 | 0.00 | 5.3 |
| 1.5 | 2.67 | 2.47 | 2.57 | 0.06 | 0.07 | 0.10 | 0.00 | 0.00 | 0.00 | 0.00 | 0.00 | 0.00 | 1.604 | 0.000 | 0.00 | 5.4 |
| 1.9 | 2.71 | 2.50 | 2.60 | 0.06 | 0.08 | 0.10 | 0.00 | 0.00 | 0.00 | 0.00 | 0.00 | 0.00 | 1.614 | 0.000 | 0.00 | 5.5 |
| 2.0 | 2.72 | 2.51 | 2.61 | 0.06 | 0.08 | 0.10 | 0.00 | 0.00 | 0.00 | 0.00 | 0.00 | 0.00 | 1.617 | 0.000 | 0.00 | 5.6 |
| 2.1 | 2.73 | 2.52 | 2.62 | 0.06 | 0.08 | 0.10 | 0.00 | 0.00 | 0.00 | 0.00 | 0.00 | 0.00 | 1.620 | 0.000 | 0.00 | 5.6 |
| 2.2 | 2.75 | 2.53 | 2.63 | 0.06 | 0.08 | 0.10 | 0.00 | 0.00 | 0.00 | 0.00 | 0.00 | 0.00 | 1.623 | 0.000 | 0.00 | 5.6 |
| 2.3 | 2.76 | 2.54 | 2.64 | 0.06 | 0.08 | 0.11 | 0.00 | 0.00 | 0.00 | 0.00 | 0.00 | 0.00 | 1.627 | 0.000 | 0.00 | 5.7 |
| 2.4 | 2.78 | 2.55 | 2.66 | 0.06 | 0.08 | 0.11 | 0.00 | 0.00 | 0.00 | 0.00 | 0.00 | 0.00 | 1.631 | 0.000 | 0.00 | 5.7 |
| 2.5 | 2.79 | 2.56 | 2.67 | 0.07 | 0.09 | 0.11 | 0.00 | 0.00 | 0.00 | 0.00 | 0.00 | 0.00 | 1.635 | 0.000 | 0.00 | 5.8 |
| 2.6 | 2.81 | 2.57 | 2.68 | 0.07 | 0.09 | 0.11 | 0.00 | 0.00 | 0.00 | 0.00 | 0.00 | 0.00 | 1.640 | 0.000 | 0.00 | 5.9 |
| 2.7 | 2.84 | 2.59 | 2.70 | 0.08 | 0.10 | 0.12 | 0.00 | 0.00 | 0.00 | 0.00 | 0.00 | 0.00 | 1.647 | 0.000 | 0.00 | 6.0 |
| 2.8 | 2.85 | 2.61 | 2.72 | 0.07 | 0.09 | 0.12 | 0.00 | 0.00 | 0.00 | 0.00 | 0.00 | 0.00 | 1.651 | 0.000 | 0.00 | 6.0 |
| 2.9 | 2.86 | 2.60 | 2.73 | 0.06 | 0.08 | 0.11 | 0.02 | 0.02 | 0.01 | 0.02 | 0.01 | 0.01 | 1.652 | 0.004 | 0.13 | 6.0 |
| 3.0 | 2.88 | 2.62 | 2.75 | 0.06 | 0.09 | 0.11 | 0.01 | 0.01 | 0.00 | 0.01 | 0.00 | 0.00 | 1.658 | 0.002 | 0.06 | 6.1 |
| 3.1 | 2.91 | 2.64 | 2.77 | 0.06 | 0.09 | 0.11 | 0.01 | 0.01 | 0.02 | 0.01 | 0.01 | 0.00 | 1.665 | 0.003 | 0.10 | 6.2 |
| 3.2 | 2.93 | 2.66 | 2.78 | 0.06 | 0.09 | 0.12 | 0.00 | 0.01 | 0.02 | 0.00 | 0.00 | -0.01 | 1.670 | 0.003 | 0.10 | 6.3 |
| 3.3 | 2.97 | 2.68 | 2.80 | 0.07 | 0.09 | 0.13 | 0.00 | 0.00 | 0.01 | 0.00 | 0.00 | 0.00 | 1.678 | 0.001 | 0.04 | 6.4 |
| 3.4 | 3.01 | 2.71 | 2.83 | 0.07 | 0.10 | 0.14 | 0.00 | 0.01 | 0.00 | 0.00 | 0.00 | 0.00 | 1.688 | 0.001 | 0.03 | 6.5 |
| 3.5 | 3.05 | 2.74 | 2.88 | 0.07 | 0.11 | 0.14 | 0.01 | 0.01 | 0.01 | 0.00 | 0.00 | 0.00 | 1.699 | 0.003 | 0.10 | 6.7 |
| 3.6 | 3.10 | 2.76 | 2.91 | 0.08 | 0.11 | 0.15 | 0.02 | 0.02 | 0.04 | 0.00 | 0.01 | 0.00 | 1.709 | 0.008 | 0.29 | 6.8 |
| 3.7 | 3.14 | 2.78 | 2.92 | 0.09 | 0.12 | 0.15 | 0.05 | 0.02 | 0.06 | 0.01 | 0.02 | 0.00 | 1.716 | 0.013 | 0.47 | 6.9 |
| 3.8 | 3.15 | 2.81 | 2.92 | 0.09 | 0.10 | 0.16 | 0.08 | 0.02 | 0.06 | 0.02 | 0.03 | 0.01 | 1.720 | 0.015 | 0.59 | 7.0 |
| 3.9 | 3.15 | 2.84 | 2.94 | 0.07 | 0.09 | 0.16 | 0.07 | 0.02 | 0.03 | 0.02 | 0.02 | 0.00 | 1.726 | 0.011 | 0.45 | 7.1 |
| 4.0 | 3.20 | 2.88 | 3.00 | 0.08 | 0.10 | 0.17 | 0.03 | 0.02 | 0.01 | 0.01 | 0.00 | 0.00 | 1.740 | 0.005 | 0.21 | 7.3 |
| 4.1 | 3.29 | 2.94 | 3.06 | 0.09 | 0.11 | 0.19 | 0.01 | 0.02 | 0.01 | 0.00 | 0.00 | 0.00 | 1.759 | 0.004 | 0.17 | 7.6 |
| 4.2 | 3.37 | 3.01 | 3.13 | 0.10 | 0.12 | 0.21 | 0.02 | 0.06 | 0.02 | 0.01 | 0.01 | 0.03 | 1.781 | 0.009 | 0.40 | 7.9 |
| 4.3 | 3.46 | 3.03 | 3.19 | 0.10 | 0.13 | 0.20 | 0.04 | 0.11 | 0.05 | 0.02 | 0.02 | 0.06 | 1.797 | 0.018 | 0.80 | 8.1 |
| 4.4 | 3.56 | 3.05 | 3.24 | 0.09 | 0.12 | 0.17 | 0.05 | 0.13 | 0.07 | 0.02 | 0.02 | 0.06 | 1.812 | 0.023 | 1.04 | 8.3 |
| 4.5 | 3.69 | 3.08 | 3.31 | 0.11 | 0.12 | 0.16 | 0.08 | 0.13 | 0.06 | 0.00 | 0.02 | 0.03 | 1.833 | 0.025 | 1.12 | 8.6 |
| 4.6 | 3.83 | 3.15 | 3.43 | 0.13 | 0.13 | 0.19 | 0.14 | 0.13 | 0.09 | 0.02 | 0.02 | 0.01 | 1.862 | 0.032 | 1.49 | 9.1 |
| 4.7 | 3.97 | 3.23 | 3.53 | 0.12 | 0.13 | 0.20 | 0.22 | 0.15 | 0.16 | 0.05 | 0.04 | 0.00 | 1.892 | 0.047 | 2.24 | 9.5 |
| 4.8 | 4.12 | 3.33 | 3.62 | 0.10 | 0.09 | 0.24 | 0.33 | 0.18 | 0.22 | 0.06 | 0.03 | -0.01 | 1.922 | 0.064 | 3.09 | 10.0 |
| 4.9 | 4.25 | 3.45 | 3.77 | 0.08 | 0.09 | 0.28 | 0.45 | 0.26 | 0.30 | 0.05 | -0.01 | 0.01 | 1.957 | 0.086 | 4.26 | 10.5 |
| 5.0 | 4.47 | 3.57 | 3.92 | 0.10 | 0.12 | 0.31 | 0.55 | 0.37 | 0.49 | 0.02 | -0.03 | 0.02 | 2.001 | 0.118 | 5.97 | 11.2 |
| 5.1 | 4.87 | 3.65 | 3.92 | 0.08 | 0.14 | 0.36 | 0.82 | 0.55 | 0.75 | 0.07 | -0.04 | 0.02 | 2.044 | 0.173 | 8.94 | 12.0 |
| 5.2 | 5.17 | 3.68 | 3.89 | 0.00 | 0.11 | 0.44 | 1.60 | 0.72 | 0.82 | 0.01 | -0.04 | 0.07 | 2.076 | 0.252 | 13.26 | 12.7 |
| 5.3 | 4.71 | 3.67 | 4.10 | 0.06 | 0.18 | 0.49 | 2.54 | 0.93 | 0.95 | -0.14 | -0.16 | 0.12 | 2.071 | 0.356 | 19.10 | 13.3 |
| 5.4 | 3.79 | 3.65 | 4.24 | 0.21 | 0.26 | 0.67 | 2.69 | 1.05 | 1.46 | -0.15 | -0.13 | 0.23 | 2.019 | 0.429 | 23.49 | 13.3 |
| 5.5 | 3.53 | 3.68 | 3.84 | 0.34 | 0.39 | 0.65 | 2.38 | 1.36 | 2.13 | -0.17 | -0.22 | 0.69 | 1.982 | 0.495 | 27.58 | 13.3 |
| 5.6 | 3.36 | 3.33 | 2.98 | 0.63 | 0.68 | 0.14 | 2.46 | 1.70 | 2.10 | 0.04 | -0.08 | 0.85 | 1.879 | 0.555 | 31.51 | 13.0 |
| 5.7 | 3.10 | 2.91 | 2.74 | 0.52 | 0.77 | -0.10 | 2.38 | 1.59 | 1.51 | 0.46 | 0.26 | 0.56 | 1.783 | 0.513 | 29.63 | 11.1 |
| 5.8 | 2.99 | 2.83 | 3.01 | 0.22 | 0.61 | -0.06 | 2.29 | 1.40 | 1.29 | 0.60 | 0.60 | 0.37 | 1.779 | 0.467 | 27.43 | 10.4 |
| 5.9 | 2.87 | 2.79 | 3.10 | -0.08 | 0.24 | -0.01 | 2.18 | 1.33 | 1.41 | 0.55 | 0.71 | 0.29 | 1.770 | 0.463 | 27.71 | 10.5 |
| 6.0 | 3.03 | 2.77 | 3.09 | -0.27 | 0.04 | 0.08 | 2.17 | 1.21 | 1.41 | 0.32 | 0.54 | 0.26 | 1.779 | 0.448 | 27.25 | 10.4 |
| 6.1 | 2.84 | 2.86 | 3.18 | -0.19 | -0.01 | 0.14 | 2.51 | 1.13 | 1.46 | 0.06 | 0.44 | 0.29 | 1.786 | 0.476 | 29.44 | 10.9 |
| 6.2 | 2.53 | 3.06 | 3.25 | -0.09 | -0.13 | 0.30 | 2.32 | 1.11 | 1.67 | 0.05 | 0.34 | 0.34 | 1.782 | 0.477 | 29.96 | 10.9 |
| 6.3 | 2.62 | 3.29 | 3.08 | -0.05 | -0.04 | 0.33 | 2.35 | 1.52 | 2.06 | -0.15 | 0.01 | 0.74 | 1.815 | 0.545 | 34.77 | 11.9 |
| 6.4 | 2.33 | 2.84 | 2.48 | 0.38 | 0.42 | -0.16 | 2.51 | 1.92 | 2.05 | -0.09 | 0.09 | 0.93 | 1.716 | 0.629 | 40.79 | 12.3 |
| 6.5 | 2.00 | 2.45 | 2.35 | 0.37 | 0.43 | -0.45 | 2.42 | 1.72 | 1.57 | 0.34 | 0.50 | 0.67 | 1.617 | 0.589 | 38.81 | 10.9 |
| 6.6 | 1.76 | 2.37 | 2.59 | 0.10 | 0.22 | -0.53 | 2.12 | 1.47 | 1.40 | 0.43 | 0.71 | 0.44 | 1.585 | 0.524 | 35.07 | 9.6 |
| 6.7 | 1.76 | 2.44 | 2.72 | -0.01 | -0.06 | -0.49 | 1.87 | 1.34 | 1.54 | 0.36 | 0.77 | 0.23 | 1.598 | 0.496 | 33.67 | 9.3 |
| 6.8 | 1.69 | 2.44 | 2.56 | -0.10 | -0.27 | -0.39 | 1.67 | 1.32 | 1.64 | 0.34 | 0.64 | 0.11 | 1.572 | 0.491 | 33.83 | 9.1 |
| 6.9 | 1.78 | 2.49 | 2.50 | -0.15 | -0.35 | -0.29 | 1.33 | 1.17 | 1.47 | 0.25 | 0.48 | 0.10 | 1.561 | 0.424 | 29.66 | 8.0 |
| 7.0 | 2.05 | 2.70 | 2.61 | -0.16 | -0.34 | -0.28 | 1.18 | 1.20 | 1.50 | 0.20 | 0.38 | 0.13 | 1.616 | 0.401 | 28.42 | 8.2 |
| 7.1 | 2.28 | 2.71 | 2.47 | -0.15 | -0.35 | -0.31 | 1.14 | 1.38 | 1.52 | 0.15 | 0.33 | 0.10 | 1.631 | 0.413 | 29.71 | 8.4 |
| 7.2 | 2.56 | 2.66 | 2.51 | -0.15 | -0.37 | -0.33 | 1.19 | 1.40 | 1.27 | 0.13 | 0.29 | 0.02 | 1.651 | 0.389 | 28.40 | 8.3 |
| 7.3 | 2.80 | 2.70 | 2.87 | -0.13 | -0.41 | -0.27 | 1.43 | 1.44 | 1.25 | 0.09 | 0.25 | -0.08 | 1.718 | 0.400 | 29.63 | 9.1 |
| 7.4 | 2.77 | 2.68 | 3.01 | -0.15 | -0.48 | -0.17 | 1.82 | 1.55 | 1.67 | 0.08 | 0.21 | -0.08 | 1.747 | 0.481 | 36.05 | 10.3 |
| 7.5 | 2.48 | 2.59 | 2.72 | -0.13 | -0.57 | -0.16 | 1.97 | 1.58 | 1.86 | -0.01 | 0.00 | -0.09 | 1.696 | 0.531 | 40.40 | 10.3 |
| 7.6 | 2.34 | 2.60 | 2.59 | -0.03 | -0.40 | -0.07 | 1.82 | 1.53 | 1.75 | -0.01 | -0.18 | -0.15 | 1.665 | 0.510 | 39.30 | 9.6 |
| 7.7 | 2.38 | 2.70 | 2.61 | 0.03 | -0.30 | 0.03 | 1.78 | 1.63 | 1.76 | 0.06 | -0.16 | -0.09 | 1.681 | 0.512 | 39.98 | 9.8 |
| 7.8 | 2.47 | 2.65 | 2.58 | -0.07 | -0.27 | 0.04 | 1.66 | 1.79 | 1.75 | 0.17 | -0.22 | -0.02 | 1.682 | 0.515 | 40.72 | 9.8 |
| 7.9 | 2.79 | 2.57 | 2.62 | -0.17 | -0.11 | 0.03 | 1.81 | 1.87 | 1.73 | 0.04 | -0.26 | -0.02 | 1.713 | 0.526 | 42.11 | 10.3 |
| 8.0 | 2.79 | 2.52 | 2.69 | -0.12 | -0.13 | 0.13 | 2.27 | 1.97 | 1.77 | -0.09 | -0.17 | -0.05 | 1.732 | 0.578 | 46.91 | 11.2 |
| 8.1 | 2.47 | 2.31 | 2.79 | 0.06 | -0.10 | 0.23 | 2.42 | 2.07 | 1.86 | -0.17 | -0.34 | 0.08 | 1.705 | 0.621 | 50.97 | 11.5 |
| 8.2 | 2.44 | 2.19 | 2.88 | 0.23 | 0.11 | 0.23 | 2.36 | 1.95 | 2.05 | -0.01 | -0.33 | 0.21 | 1.701 | 0.624 | 51.83 | 11.5 |
| 8.3 | 2.53 | 2.22 | 2.87 | 0.21 | 0.26 | 0.19 | 2.69 | 1.92 | 2.41 | 0.21 | -0.28 | 0.40 | 1.731 | 0.677 | 56.91 | 12.5 |
| 8.4 | 2.08 | 2.24 | 2.48 | 0.00 | 0.42 | -0.06 | 2.99 | 2.01 | 2.69 | 0.24 | -0.15 | 0.51 | 1.686 | 0.759 | 64.64 | 13.6 |
| 8.5 | 1.89 | 2.16 | 2.22 | 0.04 | 0.60 | -0.23 | 2.89 | 2.14 | 2.58 | 0.14 | 0.10 | 0.44 | 1.639 | 0.773 | 66.59 | 13.7 |
| 8.6 | 1.66 | 1.92 | 2.12 | 0.07 | 0.48 | -0.41 | 3.21 | 2.25 | 2.60 | 0.26 | 0.61 | 0.33 | 1.611 | 0.834 | 72.66 | 14.4 |
| 8.7 | 0.89 | 1.70 | 1.89 | -0.05 | -0.11 | -0.44 | 3.17 | 2.01 | 2.59 | 0.34 | 0.75 | 0.06 | 1.497 | 0.865 | 76.30 | 14.5 |
| 8.8 | 0.55 | 1.91 | 1.78 | -0.20 | -0.42 | -0.27 | 2.39 | 1.87 | 2.38 | 0.32 | 0.34 | -0.08 | 1.420 | 0.780 | 69.53 | 13.3 |
| 8.9 | 0.99 | 1.95 | 1.98 | -0.30 | -0.24 | -0.07 | 2.04 | 2.16 | 2.38 | 0.20 | 0.13 | -0.06 | 1.480 | 0.741 | 66.81 | 12.2 |
| 9.0 | 1.01 | 1.65 | 1.81 | -0.32 | -0.30 | -0.07 | 2.24 | 2.23 | 2.71 | 0.06 | 0.20 | 0.19 | 1.468 | 0.815 | 74.35 | 13.4 |
| 9.1 | 0.89 | 1.58 | 1.51 | -0.24 | -0.41 | -0.34 | 2.04 | 2.04 | 2.58 | -0.10 | -0.05 | 0.15 | 1.399 | 0.794 | 73.27 | 13.1 |
| 9.2 | 1.08 | 1.68 | 1.47 | -0.10 | -0.18 | -0.30 | 1.99 | 2.14 | 2.48 | -0.14 | -0.27 | -0.13 | 1.418 | 0.776 | 72.39 | 12.2 |
| 9.3 | 1.08 | 1.49 | 1.57 | 0.03 | 0.08 | -0.12 | 2.18 | 2.38 | 2.46 | -0.15 | -0.19 | -0.13 | 1.432 | 0.818 | 77.08 | 13.0 |
| 9.4 | 0.86 | 1.09 | 1.51 | 0.24 | 0.15 | -0.08 | 2.28 | 2.39 | 2.85 | -0.02 | -0.01 | -0.10 | 1.399 | 0.895 | 85.31 | 14.9 |
| 9.5 | 0.66 | 0.78 | 0.97 | 0.23 | 0.16 | 0.04 | 2.24 | 2.11 | 3.00 | 0.28 | 0.07 | -0.11 | 1.301 | 0.942 | 90.69 | 15.9 |
| 9.6 | 0.43 | 0.79 | 0.52 | 0.04 | 0.18 | 0.15 | 2.19 | 1.80 | 2.72 | 0.45 | 0.29 | 0.10 | 1.202 | 0.930 | 90.52 | 15.8 |
| 9.7 | 0.13 | 0.80 | 0.41 | -0.26 | -0.16 | -0.10 | 2.01 | 1.70 | 2.38 | 0.50 | 0.47 | 0.30 | 1.123 | 0.903 | 88.77 | 15.3 |
| 9.8 | -0.01 | 0.78 | 0.38 | -0.49 | -0.43 | -0.31 | 1.59 | 1.54 | 2.26 | 0.28 | 0.18 | 0.05 | 1.054 | 0.853 | 84.73 | 15.8 |
| 9.9 | 0.08 | 0.82 | 0.16 | -0.51 | -0.31 | -0.12 | 1.28 | 1.42 | 2.18 | 0.06 | -0.10 | -0.13 | 1.004 | 0.809 | 81.17 | 16.2 |
| 10.0 | 0.20 | 0.90 | -0.08 | -0.46 | -0.12 | 0.02 | 1.04 | 1.38 | 1.86 | -0.15 | -0.13 | 0.02 | 0.951 | 0.752 | 76.21 | 15.4 |
| 10.1 | 0.40 | 0.84 | -0.13 | -0.28 | -0.04 | -0.09 | 0.89 | 1.38 | 1.46 | -0.26 | -0.06 | 0.13 | 0.913 | 0.680 | 69.61 | 12.9 |
| 10.2 | 0.54 | 0.76 | -0.03 | -0.16 | -0.04 | -0.19 | 0.92 | 1.25 | 1.09 | -0.24 | 0.00 | 0.07 | 0.893 | 0.610 | 63.05 | 11.2 |
| 10.3 | 0.51 | 0.81 | 0.22 | -0.07 | -0.08 | -0.19 | 0.87 | 1.10 | 0.83 | -0.24 | 0.01 | -0.03 | 0.888 | 0.525 | 54.83 | 8.7 |
| 10.4 | 0.57 | 0.87 | 0.42 | 0.03 | -0.08 | -0.11 | 0.75 | 1.08 | 0.74 | -0.18 | -0.02 | -0.09 | 0.915 | 0.467 | 49.27 | 6.3 |
| 10.5 | 0.62 | 0.81 | 0.57 | 0.04 | -0.05 | -0.04 | 0.64 | 0.97 | 0.66 | -0.09 | -0.02 | -0.05 | 0.915 | 0.414 | 44.05 | 4.8 |
| 10.6 | 0.76 | 0.90 | 0.73 | 0.03 | -0.04 | -0.04 | 0.50 | 0.79 | 0.59 | -0.05 | 0.01 | 0.01 | 0.952 | 0.329 | 35.32 | 2.9 |
| 10.7 | 0.97 | 1.06 | 0.91 | 0.03 | -0.06 | -0.08 | 0.48 | 0.73 | 0.59 | -0.02 | 0.01 | 0.03 | 1.032 | 0.291 | 31.51 | 2.1 |
| 10.8 | 1.10 | 1.15 | 1.01 | -0.01 | -0.06 | -0.09 | 0.56 | 0.75 | 0.62 | 0.01 | -0.03 | 0.01 | 1.084 | 0.296 | 32.46 | 2.2 |
| 10.9 | 1.15 | 1.25 | 1.12 | -0.03 | -0.01 | -0.10 | 0.64 | 0.73 | 0.62 | -0.01 | -0.05 | 0.02 | 1.123 | 0.294 | 32.51 | 2.2 |
| 11.0 | 1.15 | 1.36 | 1.22 | -0.01 | 0.03 | -0.13 | 0.68 | 0.86 | 0.68 | -0.02 | 0.01 | -0.01 | 1.160 | 0.318 | 35.46 | 2.7 |
| 11.1 | 1.16 | 1.21 | 1.29 | -0.01 | -0.02 | -0.11 | 0.66 | 0.94 | 0.74 | -0.02 | 0.06 | -0.05 | 1.155 | 0.338 | 38.05 | 2.9 |
| 11.2 | 1.22 | 1.16 | 1.29 | 0.02 | -0.07 | -0.08 | 0.62 | 0.75 | 0.84 | 0.00 | 0.05 | -0.06 | 1.151 | 0.321 | 36.40 | 2.7 |
| 11.3 | 1.31 | 1.32 | 1.24 | 0.00 | -0.07 | -0.07 | 0.63 | 0.68 | 0.84 | 0.04 | 0.00 | -0.07 | 1.177 | 0.306 | 35.06 | 2.6 |
| 11.4 | 1.38 | 1.42 | 1.24 | -0.03 | -0.04 | -0.04 | 0.65 | 0.72 | 0.81 | 0.04 | 0.00 | -0.08 | 1.200 | 0.303 | 34.99 | 2.7 |
| 11.5 | 1.48 | 1.50 | 1.32 | -0.03 | -0.06 | 0.01 | 0.74 | 0.79 | 0.76 | 0.03 | -0.01 | -0.08 | 1.237 | 0.309 | 36.01 | 3.0 |
| 11.6 | 1.47 | 1.47 | 1.42 | -0.04 | -0.05 | 0.05 | 0.85 | 0.87 | 0.83 | 0.04 | -0.03 | -0.03 | 1.254 | 0.340 | 39.93 | 3.5 |
| 11.7 | 1.44 | 1.47 | 1.42 | -0.05 | -0.02 | 0.03 | 0.95 | 0.85 | 0.92 | 0.02 | -0.07 | 0.02 | 1.254 | 0.362 | 42.94 | 3.8 |
| 11.8 | 1.34 | 1.53 | 1.37 | -0.04 | 0.06 | 0.01 | 0.96 | 0.86 | 0.95 | 0.03 | -0.05 | 0.03 | 1.244 | 0.371 | 44.39 | 3.9 |
| 11.9 | 1.34 | 1.56 | 1.37 | -0.05 | 0.07 | 0.01 | 0.94 | 0.95 | 0.92 | 0.04 | 0.04 | 0.06 | 1.251 | 0.374 | 45.16 | 3.9 |
| 12.0 | 1.31 | 1.49 | 1.43 | -0.09 | 0.02 | -0.02 | 0.97 | 1.01 | 0.95 | 0.05 | 0.07 | 0.07 | 1.249 | 0.390 | 47.43 | 4.1 |
| 12.1 | 1.28 | 1.46 | 1.42 | -0.12 | -0.01 | -0.05 | 0.95 | 0.97 | 1.02 | -0.01 | 0.03 | 0.08 | 1.243 | 0.394 | 48.33 | 4.2 |
| 12.2 | 1.28 | 1.51 | 1.37 | -0.08 | 0.02 | -0.08 | 0.94 | 0.96 | 1.04 | -0.03 | 0.03 | 0.06 | 1.241 | 0.395 | 48.81 | 4.2 |
| 12.3 | 1.26 | 1.55 | 1.36 | -0.07 | 0.02 | -0.07 | 0.93 | 1.02 | 1.02 | -0.02 | 0.05 | 0.03 | 1.245 | 0.398 | 49.56 | 4.2 |
| 12.4 | 1.30 | 1.52 | 1.39 | -0.07 | 0.04 | -0.06 | 0.91 | 1.11 | 1.07 | -0.04 | 0.06 | 0.03 | 1.253 | 0.411 | 51.61 | 4.5 |
| 12.5 | 1.28 | 1.45 | 1.32 | -0.04 | 0.01 | -0.04 | 0.96 | 1.14 | 1.11 | -0.05 | 0.13 | 0.05 | 1.239 | 0.432 | 54.79 | 4.7 |
| 12.6 | 1.25 | 1.42 | 1.28 | -0.01 | -0.06 | -0.09 | 0.90 | 1.14 | 1.08 | -0.03 | 0.11 | 0.08 | 1.224 | 0.425 | 54.23 | 4.5 |
| 12.7 | 1.34 | 1.36 | 1.28 | -0.01 | -0.07 | -0.12 | 0.89 | 1.18 | 1.09 | 0.00 | 0.08 | 0.04 | 1.230 | 0.428 | 55.13 | 4.7 |
| 12.8 | 1.37 | 1.29 | 1.24 | -0.03 | -0.08 | -0.12 | 1.02 | 1.15 | 1.10 | 0.02 | 0.06 | 0.01 | 1.224 | 0.444 | 57.62 | 4.9 |
| 13.0 | 1.15 | 1.23 | 1.20 | -0.08 | -0.08 | -0.12 | 1.07 | 1.06 | 1.03 | 0.01 | 0.05 | 0.02 | 1.180 | 0.447 | 58.88 | 4.8 |
| 13.5 | 1.16 | 1.24 | 1.18 | -0.04 | -0.04 | -0.02 | 0.87 | 1.03 | 0.95 | -0.05 | 0.01 | -0.05 | 1.166 | 0.408 | 55.78 | 4.0 |
| 14.0 | 1.19 | 1.12 | 1.13 | -0.04 | 0.02 | -0.03 | 0.81 | 1.03 | 0.95 | -0.03 | 0.03 | -0.06 | 1.145 | 0.406 | 57.55 | 3.9 |
| 14.5 | 1.21 | 1.22 | 1.23 | -0.01 | -0.06 | 0.00 | 0.85 | 0.84 | 0.92 | -0.06 | 0.09 | 0.03 | 1.165 | 0.372 | 54.71 | 3.5 |
| 15.0 | 1.14 | 1.07 | 1.00 | 0.06 | -0.11 | -0.05 | 0.86 | 0.87 | 0.91 | -0.05 | 0.00 | 0.01 | 1.108 | 0.398 | 60.49 | 3.8 |
| 15.5 | 1.15 | 1.12 | 1.13 | 0.01 | -0.04 | -0.01 | 0.71 | 0.72 | 0.76 | 0.01 | 0.00 | -0.02 | 1.113 | 0.327 | 51.37 | 2.6 |
| 16.0 | 1.17 | 1.25 | 1.14 | 0.00 | -0.04 | -0.04 | 0.69 | 0.68 | 0.73 | -0.01 | 0.02 | -0.06 | 1.133 | 0.310 | 50.20 | 2.5 |
| 16.5 | 1.23 | 1.28 | 1.19 | 0.02 | -0.10 | -0.01 | 0.60 | 0.65 | 0.66 | 0.02 | 0.02 | -0.02 | 1.146 | 0.278 | 46.50 | 2.1 |
| 17.0 | 1.26 | 1.36 | 1.23 | 0.00 | -0.07 | -0.04 | 0.61 | 0.69 | 0.65 | 0.04 | -0.02 | -0.01 | 1.167 | 0.279 | 48.09 | 2.2 |
| 17.5 | 1.36 | 1.38 | 1.27 | -0.04 | -0.03 | 0.00 | 0.63 | 0.72 | 0.69 | 0.00 | -0.02 | 0.00 | 1.191 | 0.286 | 50.69 | 2.4 |
| 18.0 | 1.38 | 1.34 | 1.27 | -0.01 | -0.05 | -0.01 | 0.64 | 0.75 | 0.70 | 0.03 | -0.01 | 0.00 | 1.190 | 0.292 | 53.27 | 2.5 |
| 18.5 | 1.44 | 1.44 | 1.33 | -0.03 | -0.05 | 0.01 | 0.68 | 0.76 | 0.76 | -0.01 | 0.00 | 0.00 | 1.222 | 0.300 | 56.18 | 2.8 |
| 19.0 | 1.53 | 1.42 | 1.35 | 0.00 | -0.06 | -0.01 | 0.75 | 0.82 | 0.82 | -0.03 | -0.04 | 0.00 | 1.239 | 0.322 | 61.96 | 3.2 |
| 19.5 | 1.44 | 1.44 | 1.34 | 0.00 | -0.04 | 0.03 | 0.87 | 0.88 | 0.85 | -0.04 | -0.03 | -0.01 | 1.236 | 0.350 | 69.23 | 3.5 |
| 20.0 | 1.45 | 1.38 | 1.25 | -0.01 | -0.06 | -0.04 | 0.85 | 0.89 | 0.86 | -0.01 | -0.05 | 0.03 | 1.219 | 0.357 | 72.33 | 3.5 |
| 20.5 | 1.40 | 1.36 | 1.31 | 0.03 | -0.03 | 0.01 | 0.82 | 0.87 | 0.83 | -0.01 | -0.05 | 0.00 | 1.214 | 0.346 | 71.80 | 3.3 |
| 21.0 | 1.47 | 1.37 | 1.31 | 0.00 | -0.01 | -0.03 | 0.89 | 0.91 | 0.85 | -0.01 | -0.06 | 0.00 | 1.230 | 0.359 | 76.34 | 3.6 |
| 21.5 | 1.55 | 1.40 | 1.37 | 0.04 | 0.01 | -0.03 | 0.86 | 0.87 | 0.84 | 0.01 | -0.04 | -0.01 | 1.248 | 0.343 | 74.73 | 3.5 |
| 22.0 | 1.69 | 1.52 | 1.39 | 0.05 | -0.03 | -0.03 | 1.08 | 0.85 | 0.87 | -0.06 | -0.02 | -0.01 | 1.291 | 0.361 | 80.52 | 4.0 |
| 22.5 | 1.49 | 1.68 | 1.46 | 0.15 | -0.02 | -0.07 | 1.20 | 0.96 | 0.97 | 0.02 | -0.06 | -0.01 | 1.304 | 0.400 | 91.30 | 4.7 |
| 23.0 | 2.37 | 2.15 | 1.70 | 0.15 | -0.07 | -0.07 | 1.84 | 1.71 | 1.18 | 0.06 | -0.12 | -0.41 | 1.530 | 0.516 | 120.20 | 8.2 |
| 23.5 | 0.90 | 0.44 | 1.48 | -0.13 | -0.01 | 0.15 | 1.60 | 2.20 | 1.53 | 0.18 | -0.02 | -0.30 | 1.214 | 0.731 | 174.19 | 11.3 |
| 24.0 | 0.86 | 1.34 | 1.38 | -0.58 | 0.53 | 0.57 | 1.76 | 2.42 | 2.71 | 0.11 | 0.00 | 0.38 | 1.375 | 0.836 | 203.28 | 14.9 |
| 24.5 | 0.24 | 0.45 | 0.55 | -0.16 | -0.14 | -0.20 | 1.84 | 1.58 | 1.39 | -0.15 | 0.23 | 0.16 | 1.017 | 0.788 | 195.77 | 13.3 |
| 25.0 | 0.31 | 0.51 | 0.49 | -0.04 | -0.10 | -0.19 | 1.75 | 2.39 | 2.13 | -0.23 | -0.12 | 0.07 | 1.135 | 0.922 | 233.54 | 16.2 |

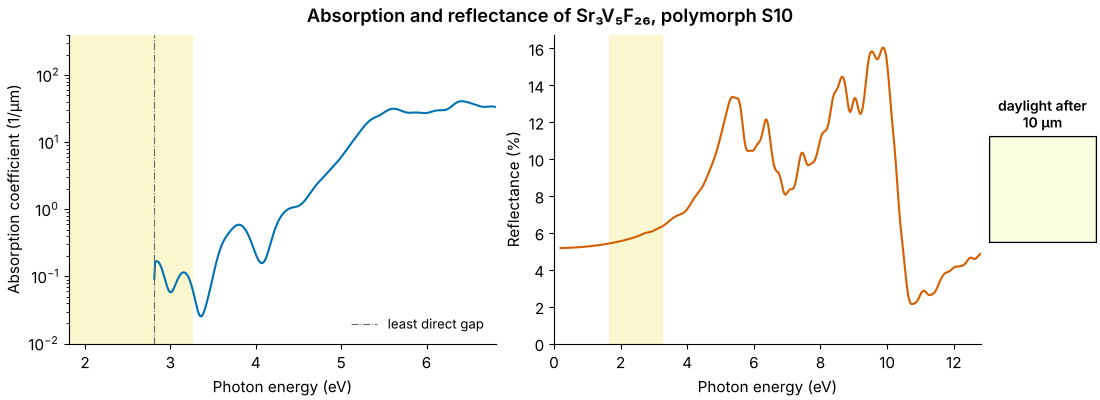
The absorption coefficient of the mean permittivity (left), and the reflectance face on as a mean over polarisations, smoothed by 0.05 eV (middle), moved up by 0.01 eV to HSE06's gap. Yellow marks the visible range. The square is the colour of daylight after 10 µm of the crystal, with no loss to reflection.

Daylight that has passed 10 µm of the crystal has the CIELAB coordinates L* 100, a* -8, b* 15, which is pale yellow-green. With no shift it has L* 100, a* -8, b* 15, which is pale yellow-green. Daylight and the eye are the CIE's standards, D65 and the observer of 1931.

These are the most prominent peaks of the mean ε₂ between bands below 13 eV, after smoothing by 0.1 eV. The shares are those of the transitions within 0.25 eV of each, by the shells on which they start and end.

| Energy (eV) | ε₂ | Largest shares |
| --- | --- | --- |
| 5.58 | 1.95 | F p → V d 81% and F p → F p 14% |
| 6.38 | 2.00 | F p → V d 82% and F p → F p 13% |
| 8.58 | 2.59 | F p → V d 72% and F p → F p 16% |

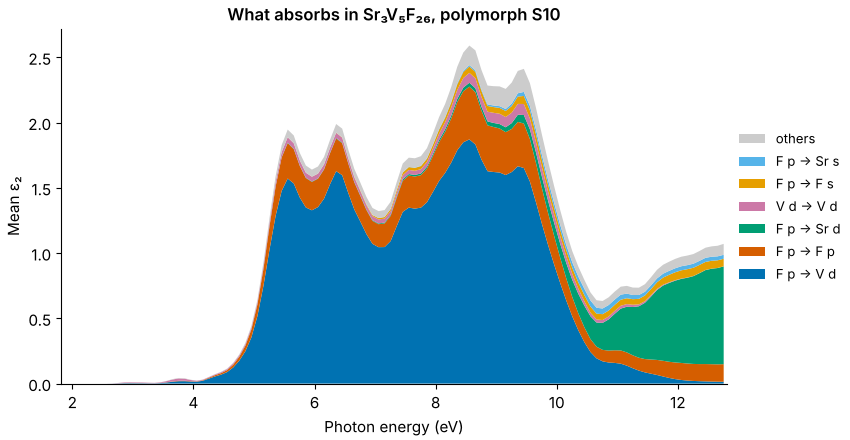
The mean ε₂, moved up by 0.01 eV to HSE06's gap, smoothed by 0.1 eV and split by the shells on which its transitions start and end. The shares are those at the coarser mesh's points, by the states' weights in the atoms' spheres.

#### Energy loss and films

A fast electron loses energy in proportion to −Im(1/ε), which peaks at a plasmon, where ε₁ passes through zero. A peak at which ε₁ stays far from zero comes from transitions between bands, and the main plasmon can lie above the range shown. Local fields, which are left out, move such peaks, and transitions above 30 eV count here only by their static part.

A free-standing film of thickness d passes the share |(1 − r²) e^(iδ) / (1 − r² e^(2iδ))|² of the light, with r = (√ε − 1)/(√ε + 1) and δ = 2π √ε d/λ. The table gives it in %, for the mean permittivity.

| Wavelength (nm) | 50 nm | 200 nm | 1000 nm |
| --- | --- | --- | --- |
| 193 | 12.0 | 0.0 | 0.0 |
| 248 | 63.4 | 24.0 | 0.2 |
| 355 | 76.2 | 95.9 | 71.2 |
| 405 | 79.0 | 80.3 | 83.3 |
| 486 | 83.3 | 82.8 | 87.7 |
| 589 | 87.3 | 97.7 | 79.9 |
| 656 | 89.3 | 99.9 | 98.5 |
| 1064 | 95.4 | 82.4 | 100.0 |
| 1550 | 97.7 | 82.3 | 99.3 |
| 2500 | 99.1 | 89.4 | 88.4 |

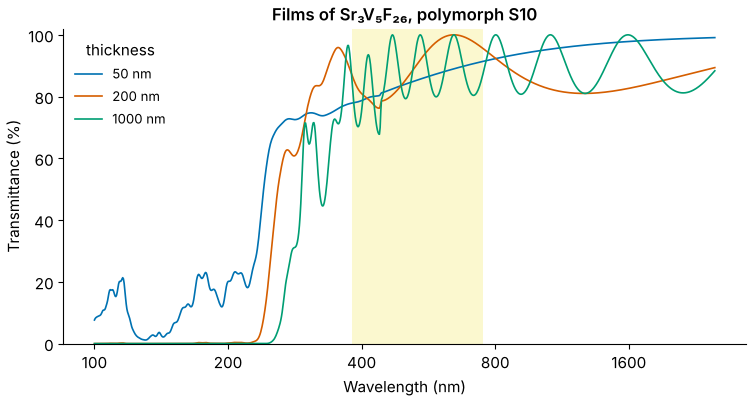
The transmittance of free-standing films of fine grains, with their interference fringes, moved up by 0.01 eV to HSE06's gap. Yellow marks the visible range.

#### Refractive index

Under the gap the principal indices are the roots of the tensor's eigenvalues, and the birefringence is the greatest less the least. The lattice's part, which lowers the index in the infrared, is left out.

| Wavelength (nm) | Least | Middle | Greatest | Mean | Birefringence |
| --- | --- | --- | --- | --- | --- |
| 486 | 1.580 | 1.632 | 1.700 | 1.637 | 0.120 |
| 589 | 1.566 | 1.615 | 1.677 | 1.619 | 0.111 |
| 656 | 1.561 | 1.608 | 1.669 | 1.613 | 0.108 |
| 1064 | 1.549 | 1.593 | 1.650 | 1.597 | 0.101 |
| 1550 | 1.545 | 1.588 | 1.644 | 1.592 | 0.099 |
| 2500 | 1.543 | 1.586 | 1.641 | 1.590 | 0.098 |
| 5000 | 1.542 | 1.585 | 1.640 | 1.589 | 0.098 |

The Abbe number is (n₅₈₉ − 1)/(n₄₈₆ − n₆₅₆) = 0.6193/0.02438 = 25. Infrared phonons and excitons, which are missing, would both lower it.

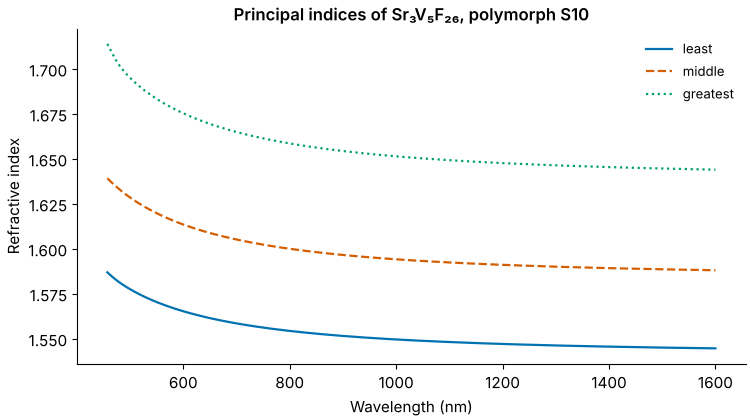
The three principal refractive indices where the crystal doesn't absorb by direct transitions, moved up by 0.01 eV to HSE06's gap. The lattice's part is left out.

Up to 2.11 eV the mean permittivity fits Sellmeier's form n² = 1.7469 + 0.7778 λ²/(λ² − 0.03931), with λ in µm, and misses by 2.0e-05 as a root mean square. From it come the group index, n − λ dn/dλ, and the dispersion of the group velocity, λ³/(2πc²) d²n/dλ². The lattice's part, which turns the dispersion negative in the infrared, is left out.

| Wavelength (nm) | Index | Group index | Dispersion (fs²/mm) |
| --- | --- | --- | --- |
| 589 | 1.620 | 1.689 | 250 |
| 656 | 1.613 | 1.667 | 209 |
| 1064 | 1.598 | 1.616 | 107 |
| 1550 | 1.593 | 1.601 | 69 |
| 2500 | 1.590 | 1.594 | 42 |

#### As a solar absorber

A film of thickness d with a mirror behind it absorbs the share 1 − exp(−2αd) of each energy in the standard spectrum AM1.5G (ASTM G173, 1000 W/m²), which gives its short-circuit current J. Its dark current is taken as the emission of a perfect absorber with its gap of 2.8076 eV, without spin–orbit coupling, at 300 K: J₀ = 2πq (kT)³ (x² + 2x + 2) exp(−x)/(h³c²) = 2.24e-41 mA/cm², with q the electron's charge and x the gap over kT. So a weak edge lowers the current, and isn't allowed to raise the open-circuit voltage, V = kT ln(J/J₀ + 1)/q. The efficiency is the greatest power on the diode's curve, J × V × the fill factor, over the sunlight's. All the sunlight above the gap would give 3.0 mA/cm² and 7.0%, which is Shockley and Queisser's limit. Defects, reflection and transport are left out.

| Thickness (nm) | J (mA/cm²) | Share of the light above the gap (%) | V (V) | Fill factor | Efficiency (%) |
| --- | --- | --- | --- | --- | --- |
| 50 | 0.04 | 1 | 2.336 | 0.940 | 0.1 |
| 100 | 0.08 | 3 | 2.354 | 0.940 | 0.2 |
| 200 | 0.15 | 5 | 2.371 | 0.940 | 0.3 |
| 500 | 0.36 | 12 | 2.393 | 0.941 | 0.8 |
| 1000 | 0.65 | 21 | 2.408 | 0.941 | 1.5 |
| 2000 | 1.09 | 36 | 2.422 | 0.941 | 2.5 |
| 5000 | 1.88 | 62 | 2.436 | 0.942 | 4.3 |

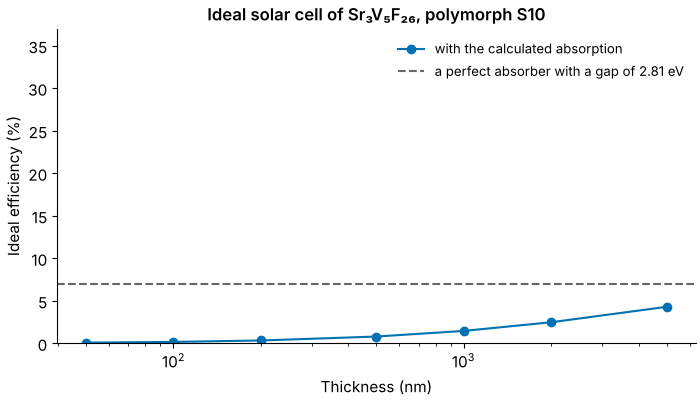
An ideal solar cell's efficiency against the film's thickness, with two passes of the light and a perfect absorber's dark current.

#### Error bars

Each value was found again from the coarser mesh's spectrum, and with the gap raised by its own error bar. Its error bar is the root of the sum of the two changes' squares. That covers the sampling of the Brillouin zone alone. The last column has each value with r²SCAN+rVV10+U's own gap. Neither covers excitons, local fields or the lattice's motion.

|  | Finer mesh | Coarser mesh | Gap raised by its error bar | ± | Shifted by 0.97 eV | With no shift |
| --- | --- | --- | --- | --- | --- | --- |
| Mean electronic permittivity after the shift | 2.525 | 2.524 | 2.524 | 0.001 | 2.391 | 2.526 |
| Least principal permittivity | 2.376 | 2.376 | 2.376 | 0.001 | 2.264 | 2.377 |
| Greatest principal permittivity | 2.688 | 2.687 | 2.687 | 0.001 | 2.531 | 2.690 |
| Mean index at 589 nm | 1.6193 | 1.6190 | 1.6192 | 0.0003 | 1.5667 | 1.6198 |
| Birefringence at 589 nm without local fields | 0.1106 | 0.1108 | 0.1106 | 0.0001 | 0.0941 | 0.1108 |
| Abbe number | 25.4 | 25.5 | 25.4 | 0.1 | 37.5 | 25.3 |
| Energy at which absorption first reaches 1 per µm (eV) | 4.377 | 4.388 | 4.378 | 0.011 | 5.267 | 4.370 |
| Absorption 0.5 eV above the least direct gap (1/µm) | 0.03 | 0.04 | 0.03 | 0.01 | 0.04 | 0.03 |
| Absorption 1 eV above the least direct gap (1/µm) | 0.59 | 0.55 | 0.59 | 0.03 | 0.74 | 0.59 |
| Ideal solar efficiency of a 500 nm film (%) | 0.80 | 0.74 | 0.81 | 0.07 | 0.05 | 0.81 |
| Ideal solar efficiency of a 2 µm film (%) | 2.48 | 2.31 | 2.49 | 0.18 | 0.16 | 2.50 |
| Solar limit of a perfect absorber with the same gap (%) | 7.01 | 7.01 | 6.98 | 0.03 | 0.34 | 7.11 |
| Reflectance at 589 nm (%) | 5.60 | 5.59 | 5.60 | 0.00 | 4.88 | 5.60 |

The error bar of HSE06's gaps is the 0.0017 eV between its two meshes, and covers the mesh alone.

#### Limits

The shift rests on HSE06. Another hybrid can give another gap, which the error bars don't cover.

Local fields differ between the axes, so they can change the birefringence by far more than its error bar here. A self-consistent response to a field includes them, and this spectrum doesn't.

Gaussians at a few k-points give the absorption just above the edge as separate bumps, and what they spill under the least direct gap is cut from ε₂ but kept in ε₁. So the onset and any thin film's efficiency are rough.

Transitions within an open shell (d–d or f–f), which are weak but can set a crystal's colour, aren't described by independent electrons. Nor are the multiplets and the pull of a hole left in such a shell, so an edge that starts on one is rough.



Further known sources of error: the limited number of empty bands.

## Carrier masses of Sr3V5F26 (S10)

The bands are VASP's, in r²SCAN, with a Hubbard U where the polymorph has one.

The values are those of state S10, which stands for the polymorph.

### The bands

The cell, in Å, is the one relaxed in r²SCAN+rVV10, with 34 atoms. Tensors below are in its Cartesian frame, directions in square brackets are the nearest short multiples of its vectors, within 8°, and k-points are fractions of its reciprocal vectors.

```
    5.0718    -0.0379    -0.0142
   -1.9215     9.2901    -0.0355
   -0.3964    -3.7717     9.7719
```

The density was found in r²SCAN+U without spin–orbit coupling, in VASP, with plane waves to 500 eV on a 5×3×3 mesh. rVV10, which serves the forces, is left out. U − J is 4.5 eV on V d, as fixed by matching HSE06's gap in this compound. The moments were started parallel, as in the lowest of the calculated orders, and the cell ended with 5.0 μB. That state is kept at every temperature. That parts the two spins' edges by 879 meV for holes and 824 meV for electrons. Once heat disorders the moments both spins would count alike, which can double a band's effective density of states and add up to (k/e) ln 2 to the size of its Seebeck coefficient.

VASP printed these iterations, with the energy, its change and the residuals:

```
       N       E                     dE             d eps       ncg     rms          rms(c)
DAV:   1     0.576365553635E+04    0.57637E+04   -0.12977E+05 18200   0.174E+03
DAV:   2     0.610664732126E+03   -0.51530E+04   -0.49639E+04 22070   0.922E+02
DAV:   3    -0.353296587059E+03   -0.96396E+03   -0.91176E+03 30075   0.472E+02
DAV:   4    -0.488924889514E+03   -0.13563E+03   -0.13298E+03 31850   0.226E+02
DAV:   5    -0.502305596174E+03   -0.13381E+02   -0.12830E+02 31000   0.613E+01
DAV:   6    -0.504367888827E+03   -0.20623E+01   -0.18965E+01 32040   0.226E+01    0.552E+01
DAV:   7    -0.329611622785E+03    0.17476E+03   -0.67229E+01 28600   0.744E+01    0.307E+01
DAV:   8    -0.321845793261E+03    0.77658E+01   -0.70571E+01 31210   0.544E+01    0.215E+01
DAV:   9    -0.323391392290E+03   -0.15456E+01   -0.59342E+00 31130   0.175E+01    0.198E+01
DAV:  10    -0.324211861880E+03   -0.82047E+00   -0.16117E+00 30840   0.102E+01    0.109E+01
DAV:  11    -0.324635044136E+03   -0.42318E+00   -0.78920E-01 29100   0.785E+00    0.376E+00
DAV:  12    -0.324730637970E+03   -0.95594E-01   -0.14691E-01 30570   0.396E+00    0.230E+00
DAV:  13    -0.324744166201E+03   -0.13528E-01   -0.79478E-02 31070   0.292E+00    0.141E+00
DAV:  14    -0.324747626547E+03   -0.34603E-02   -0.38800E-02 29830   0.277E+00    0.479E-01
DAV:  15    -0.324749239118E+03   -0.16126E-02   -0.61692E-03 30440   0.587E-01    0.165E-01
DAV:  16    -0.324749328439E+03   -0.89321E-04   -0.62372E-04 19530   0.400E-01    0.119E-01
DAV:  17    -0.324749459188E+03   -0.13075E-03   -0.93861E-04 20720   0.288E-01    0.102E-01
DAV:  18    -0.324749630702E+03   -0.17151E-03   -0.85353E-04 17790   0.190E-01    0.674E-02
DAV:  19    -0.324749768578E+03   -0.13788E-03   -0.78361E-04 16750   0.219E-01    0.635E-02
DAV:  20    -0.324749903934E+03   -0.13536E-03   -0.32115E-04 14510   0.138E-01    0.536E-02
DAV:  21    -0.324750115310E+03   -0.21138E-03   -0.46300E-04 12420   0.171E-01    0.439E-02
DAV:  22    -0.324750357665E+03   -0.24235E-03   -0.13843E-03 15910   0.228E-01    0.400E-02
DAV:  23    -0.324750476984E+03   -0.11932E-03   -0.51476E-04 14280   0.140E-01    0.315E-02
DAV:  24    -0.324750599609E+03   -0.12262E-03   -0.58489E-04 12300   0.179E-01    0.258E-02
DAV:  25    -0.324750709874E+03   -0.11027E-03   -0.12565E-03 15430   0.222E-01    0.200E-02
DAV:  26    -0.324750778035E+03   -0.68161E-04   -0.43764E-04 14370   0.144E-01    0.126E-02
DAV:  27    -0.324750802473E+03   -0.24438E-04   -0.23220E-04 12220   0.970E-02    0.100E-02
DAV:  28    -0.324750804779E+03   -0.23060E-05   -0.59634E-05 10880   0.795E-02
   1 F= -.32475080E+03 E0= -.32475080E+03  d E =-.673639E-18  mag=     5.0000
```

Transport needs the bands' slopes within a few kT of each edge, which a uniform mesh smooths over where a valley is narrow. So the levels were found on an 8×6×4 mesh. No band bends sharply enough near an edge to need a finer spacing there. The mesh has 100 distinct k-points. 9 valence and 17 conduction levels come within 1.2 eV of the edges, and BoltzTraP2 fitted each by a Fourier series that reaches 96 Å in real space. The density, the levels and the fit took 1847 s on 60 CPUs (Intel Xeon).

These are the levels in eV that VASP returned at those k-points, beginning with the nearest to either edge. V1 is the highest valence level and C1 the lowest conduction level.

| k | V3 | V2 | V1 | C1 | C2 | C3 |
| --- | --- | --- | --- | --- | --- | --- |
| (0.5, 0, 0.5) | −0.6576 | −0.5535 | 0.0163 | 2.8272 | 2.8800 | 2.9948 |
| (0.125, −0.167, 0) | −0.6420 | −0.5634 | 0.0249 | 2.8350 | 2.8791 | 2.9734 |
| (0.125, 0, 0) | −0.6437 | −0.5631 | 0.0247 | 2.8341 | 2.8784 | 2.9712 |
| (0.25, −0.333, 0) | −0.6462 | −0.5615 | 0.0247 | 2.8410 | 2.8763 | 2.9829 |
| (0.25, −0.167, 0) | −0.6488 | −0.5622 | 0.0247 | 2.8392 | 2.8722 | 2.9832 |
| (0.125, −0.333, 0) | −0.6396 | −0.5629 | 0.0246 | 2.8358 | 2.8841 | 2.9747 |
| (0.25, 0.5, 0) | −0.6458 | −0.5603 | 0.0245 | 2.8414 | 2.8806 | 2.9812 |
| (0.25, 0, 0) | −0.6510 | −0.5617 | 0.0244 | 2.8376 | 2.8725 | 2.9810 |
| (0, 0, 0) | −0.6403 | −0.5640 | 0.0243 | 2.8328 | 2.8810 | 2.9669 |
| (0.25, 0.333, 0) | −0.6486 | −0.5598 | 0.0243 | 2.8401 | 2.8808 | 2.9794 |
| (0.25, 0.167, 0) | −0.6512 | −0.5604 | 0.0242 | 2.8379 | 2.8767 | 2.9791 |
| (0, 0.167, 0) | −0.6391 | −0.5638 | 0.0241 | 2.8330 | 2.8839 | 2.9689 |
| (0.125, 0.167, 0) | −0.6434 | −0.5620 | 0.0241 | 2.8341 | 2.8828 | 2.9713 |
| (0.125, 0.5, 0) | −0.6388 | −0.5621 | 0.0240 | 2.8360 | 2.8884 | 2.9739 |
| (0.5, 0.167, 0.5) | −0.6576 | −0.5521 | 0.0166 | 2.8283 | 2.8826 | 2.9944 |
| (0.125, 0.333, 0) | −0.6408 | −0.5617 | 0.0238 | 2.8351 | 2.8877 | 2.9726 |
| (0.125, −0.167, −0.25) | −0.6315 | −0.5736 | 0.0235 | 2.8354 | 2.8794 | 2.9608 |
| (0, 0.333, 0) | −0.6367 | −0.5634 | 0.0234 | 2.8336 | 2.8895 | 2.9729 |
| (0.125, 0, −0.25) | −0.6342 | −0.5736 | 0.0233 | 2.8358 | 2.8782 | 2.9605 |
| (0.25, −0.333, −0.25) | −0.6394 | −0.5666 | 0.0233 | 2.8344 | 2.8840 | 2.9734 |
| (0, 0.5, 0) | −0.6354 | −0.5632 | 0.0231 | 2.8341 | 2.8924 | 2.9738 |
| (0.25, −0.167, −0.25) | −0.6387 | −0.5700 | 0.0231 | 2.8332 | 2.8794 | 2.9740 |
| (0.125, −0.333, −0.25) | −0.6329 | −0.5705 | 0.0230 | 2.8359 | 2.8849 | 2.9611 |
| (0.125, −0.167, 0.25) | −0.6431 | −0.5621 | 0.0230 | 2.8462 | 2.8686 | 2.9657 |
| (0.375, 0.5, 0) | −0.6523 | −0.5600 | 0.0230 | 2.8473 | 2.8733 | 2.9903 |
| (0.125, 0, 0.25) | −0.6407 | −0.5639 | 0.0229 | 2.8450 | 2.8676 | 2.9654 |
| (0.125, −0.333, 0.25) | −0.6431 | −0.5611 | 0.0229 | 2.8476 | 2.8743 | 2.9676 |
| (0.25, 0.5, −0.25) | −0.6426 | −0.5638 | 0.0229 | 2.8348 | 2.8888 | 2.9728 |
| (0.375, 0.167, 0) | −0.6571 | −0.5608 | 0.0229 | 2.8433 | 2.8696 | 2.9883 |
| (0.375, 0.333, 0) | −0.6548 | −0.5599 | 0.0229 | 2.8458 | 2.8732 | 2.9888 |
| (0.375, −0.333, 0) | −0.6524 | −0.5610 | 0.0229 | 2.8464 | 2.8700 | 2.9922 |
| (0, 0, 0.25) | −0.6335 | −0.5710 | 0.0228 | 2.8398 | 2.8744 | 2.9563 |
| (0.375, 0, 0) | −0.6573 | −0.5619 | 0.0228 | 2.8421 | 2.8662 | 2.9903 |
| (0.375, −0.167, 0) | −0.6552 | −0.5620 | 0.0228 | 2.8439 | 2.8664 | 2.9931 |
| (0, 0.167, −0.25) | −0.6371 | −0.5686 | 0.0227 | 2.8417 | 2.8768 | 2.9565 |
| (0.125, 0.167, −0.25) | −0.6382 | −0.5704 | 0.0227 | 2.8366 | 2.8827 | 2.9603 |
| (0.25, −0.333, 0.25) | −0.6516 | −0.5545 | 0.0227 | 2.8472 | 2.8711 | 2.9840 |
| (0.25, −0.167, 0.25) | −0.6525 | −0.5552 | 0.0227 | 2.8460 | 2.8656 | 2.9819 |
| (0.125, 0.167, 0.25) | −0.6380 | −0.5651 | 0.0225 | 2.8454 | 2.8720 | 2.9669 |
| (0.125, 0.5, 0.25) | −0.6405 | −0.5622 | 0.0225 | 2.8482 | 2.8785 | 2.9686 |
| (0.125, 0.5, −0.25) | −0.6369 | −0.5676 | 0.0225 | 2.8368 | 2.8894 | 2.9611 |
| (0.25, 0, −0.25) | −0.6409 | −0.5707 | 0.0225 | 2.8324 | 2.8793 | 2.9740 |
| (0, 0.167, 0.25) | −0.6307 | −0.5718 | 0.0224 | 2.8392 | 2.8777 | 2.9573 |
| (0.25, 0, 0.25) | −0.6514 | −0.5569 | 0.0224 | 2.8463 | 2.8640 | 2.9807 |
| (0.125, 0.333, 0.25) | −0.6375 | −0.5641 | 0.0223 | 2.8472 | 2.8771 | 2.9684 |
| (0.125, 0.333, −0.25) | −0.6397 | −0.5677 | 0.0223 | 2.8370 | 2.8884 | 2.9608 |
| (0.25, 0.333, 0.25) | −0.6476 | −0.5570 | 0.0223 | 2.8489 | 2.8732 | 2.9838 |
| (0.25, 0.333, −0.25) | −0.6451 | −0.5644 | 0.0223 | 2.8340 | 2.8889 | 2.9723 |
| (0.25, 0.5, 0.25) | −0.6489 | −0.5555 | 0.0223 | 2.8487 | 2.8747 | 2.9842 |
| (0, 0.333, −0.25) | −0.6382 | −0.5670 | 0.0222 | 2.8426 | 2.8829 | 2.9578 |
| (0.25, 0.167, 0.25) | −0.6493 | −0.5578 | 0.0222 | 2.8477 | 2.8678 | 2.9825 |
| (0.375, 0, 0.5) | −0.6530 | −0.5568 | 0.0178 | 2.8301 | 2.8787 | 2.9885 |
| (0.25, 0.167, −0.25) | −0.6441 | −0.5679 | 0.0220 | 2.8326 | 2.8840 | 2.9729 |
| (0, 0.333, 0.25) | −0.6314 | −0.5700 | 0.0219 | 2.8406 | 2.8835 | 2.9586 |
| (0.5, 0.333, 0.5) | −0.6572 | −0.5494 | 0.0173 | 2.8304 | 2.8876 | 2.9963 |
| (0, 0.5, 0.25) | −0.6353 | −0.5676 | 0.0218 | 2.8423 | 2.8861 | 2.9588 |
| (0.5, 0, 0) | −0.6598 | −0.5624 | 0.0218 | 2.8447 | 2.8632 | 2.9965 |
| (0.5, 0.167, 0) | −0.6585 | −0.5620 | 0.0218 | 2.8461 | 2.8649 | 2.9958 |
| (0.5, 0.333, 0) | −0.6561 | −0.5609 | 0.0218 | 2.8488 | 2.8684 | 2.9951 |
| (0.5, 0.5, 0) | −0.6552 | −0.5605 | 0.0217 | 2.8502 | 2.8701 | 2.9950 |
| (0.125, 0, 0.5) | −0.6305 | −0.5750 | 0.0216 | 2.8477 | 2.8666 | 2.9575 |
| (0.125, −0.167, 0.5) | −0.6333 | −0.5717 | 0.0216 | 2.8467 | 2.8689 | 2.9573 |
| (0.375, −0.167, 0.5) | −0.6534 | −0.5541 | 0.0186 | 2.8309 | 2.8803 | 2.9884 |
| (0, 0, 0.5) | −0.6250 | −0.5798 | 0.0212 | 2.8541 | 2.8607 | 2.9502 |
| (0.125, 0.167, 0.5) | −0.6318 | −0.5743 | 0.0212 | 2.8493 | 2.8706 | 2.9583 |
| (0.125, −0.333, 0.5) | −0.6375 | −0.5683 | 0.0212 | 2.8476 | 2.8753 | 2.9580 |
| (0.25, −0.333, 0.5) | −0.6456 | −0.5587 | 0.0212 | 2.8386 | 2.8808 | 2.9739 |
| (0.25, −0.167, 0.5) | −0.6435 | −0.5619 | 0.0212 | 2.8377 | 2.8752 | 2.9733 |
| (0.375, 0.5, −0.25) | −0.6501 | −0.5589 | 0.0212 | 2.8355 | 2.8864 | 2.9871 |
| (0.375, 0, −0.25) | −0.6506 | −0.5646 | 0.0202 | 2.8311 | 2.8775 | 2.9878 |
| (0, 0.167, 0.5) | −0.6277 | −0.5775 | 0.0211 | 2.8540 | 2.8646 | 2.9506 |
| (0.375, −0.333, −0.25) | −0.6484 | −0.5609 | 0.0211 | 2.8349 | 2.8823 | 2.9875 |
| (0.375, 0.167, 0.5) | −0.6527 | −0.5564 | 0.0178 | 2.8312 | 2.8823 | 2.9889 |
| (0.5, 0.5, 0.5) | −0.6569 | −0.5481 | 0.0176 | 2.8313 | 2.8902 | 2.9979 |
| (0.375, 0.333, −0.25) | −0.6518 | −0.5596 | 0.0208 | 2.8341 | 2.8860 | 2.9863 |
| (0.375, −0.333, 0.25) | −0.6576 | −0.5518 | 0.0208 | 2.8418 | 2.8752 | 2.9963 |
| (0.125, 0.333, 0.5) | −0.6364 | −0.5703 | 0.0207 | 2.8498 | 2.8772 | 2.9588 |
| (0.125, 0.5, 0.5) | −0.6394 | −0.5676 | 0.0207 | 2.8491 | 2.8795 | 2.9587 |
| (0.25, 0, 0.5) | −0.6421 | −0.5651 | 0.0207 | 2.8379 | 2.8741 | 2.9738 |
| (0.375, 0.5, 0.25) | −0.6555 | −0.5521 | 0.0207 | 2.8434 | 2.8777 | 2.9949 |
| (0.375, −0.167, 0.25) | −0.6592 | −0.5530 | 0.0207 | 2.8402 | 2.8704 | 2.9939 |
| (0, 0.333, 0.5) | −0.6330 | −0.5736 | 0.0206 | 2.8547 | 2.8719 | 2.9516 |
| (0.25, 0.5, 0.5) | −0.6464 | −0.5586 | 0.0206 | 2.8397 | 2.8851 | 2.9742 |
| (0.375, −0.167, −0.25) | −0.6487 | −0.5638 | 0.0206 | 2.8327 | 2.8779 | 2.9880 |
| (0, 0.5, 0.5) | −0.6358 | −0.5719 | 0.0205 | 2.8551 | 2.8753 | 2.9520 |
| (0.375, 0, 0.25) | −0.6590 | −0.5546 | 0.0204 | 2.8400 | 2.8684 | 2.9916 |
| (0.375, 0.167, 0.25) | −0.6574 | −0.5550 | 0.0204 | 2.8417 | 2.8711 | 2.9936 |
| (0.375, 0.333, 0.25) | −0.6556 | −0.5537 | 0.0204 | 2.8434 | 2.8758 | 2.9932 |
| (0.375, 0.167, −0.25) | −0.6520 | −0.5625 | 0.0203 | 2.8320 | 2.8816 | 2.9864 |
| (0.25, 0.333, 0.5) | −0.6444 | −0.5616 | 0.0202 | 2.8399 | 2.8839 | 2.9743 |
| (0.25, 0.167, 0.5) | −0.6423 | −0.5651 | 0.0200 | 2.8389 | 2.8783 | 2.9744 |
| (0.5, 0.333, −0.25) | −0.6573 | −0.5544 | 0.0199 | 2.8369 | 2.8811 | 2.9967 |
| (0.375, −0.333, 0.5) | −0.6540 | −0.5513 | 0.0190 | 2.8324 | 2.8853 | 2.9897 |
| (0.5, 0.5, 0.25) | −0.6561 | −0.5541 | 0.0197 | 2.8384 | 2.8825 | 2.9965 |
| (0.5, 0.167, −0.25) | −0.6588 | −0.5565 | 0.0195 | 2.8346 | 2.8767 | 2.9951 |
| (0.375, 0.333, 0.5) | −0.6529 | −0.5533 | 0.0182 | 2.8328 | 2.8874 | 2.9892 |
| (0.5, 0.333, 0.25) | −0.6560 | −0.5557 | 0.0193 | 2.8377 | 2.8793 | 2.9949 |
| (0.5, 0.167, 0.25) | −0.6571 | −0.5577 | 0.0191 | 2.8354 | 2.8750 | 2.9948 |
| (0.5, 0, 0.25) | −0.6586 | −0.5581 | 0.0190 | 2.8339 | 2.8737 | 2.9953 |
| (0.375, 0.5, 0.5) | −0.6536 | −0.5510 | 0.0189 | 2.8333 | 2.8889 | 2.9902 |

BoltzTraP2 returned 0.0251 eV for the valence band's top and 2.8272 eV for the conduction band's bottom. Their difference is a gap of 2.802 eV, against 0.337 eV in the run that relaxed the cell, which had rVV10 and other settings, and no Hubbard term. The gap is left as it is, with no hybrid's correction.

A series can swing between its points, so 40 further k-points beside the edges were calculated and kept out of the fit:

| k | V1 calculated | V1 fitted | C1 calculated | C1 fitted |
| --- | --- | --- | --- | --- |
| (0.116, −0.007, 0.007) | 0.0246 | 0.0247 | 2.8341 | 2.8341 |
| (0.119, 0.019, −0.039) | 0.0246 | 0.0246 | 2.8334 | 2.8331 |
| (0.149, −0.047, −0.024) | 0.0249 | 0.0249 | 2.8343 | 2.8342 |
| (0.169, 0.038, −0.102) | 0.0244 | 0.0244 | 2.8333 | 2.8328 |
| (0.116, −0.341, 0.007) | 0.0245 | 0.0245 | 2.8357 | 2.8358 |
| (0.119, −0.315, −0.039) | 0.0245 | 0.0246 | 2.8346 | 2.8343 |
| (0.149, −0.38, −0.024) | 0.0246 | 0.0246 | 2.8361 | 2.8360 |
| (0.169, −0.295, −0.102) | 0.0248 | 0.0247 | 2.8348 | 2.8344 |
| (0.116, −0.174, 0.007) | 0.0248 | 0.0248 | 2.8350 | 2.8350 |
| (0.119, −0.148, −0.039) | 0.0249 | 0.0249 | 2.8340 | 2.8336 |
| (0.149, −0.214, −0.024) | 0.0250 | 0.0250 | 2.8354 | 2.8352 |
| (0.169, −0.129, −0.102) | 0.0249 | 0.0248 | 2.8339 | 2.8335 |
| (0.241, −0.007, 0.007) | 0.0244 | 0.0245 | 2.8376 | 2.8377 |
| (0.244, 0.019, −0.039) | 0.0243 | 0.0244 | 2.8359 | 2.8358 |
| (0.274, −0.047, −0.024) | 0.0242 | 0.0242 | 2.8377 | 2.8378 |
| (0.294, 0.038, −0.102) | 0.0233 | 0.0234 | 2.8348 | 2.8352 |
| (0.241, 0.493, 0.007) | 0.0245 | 0.0245 | 2.8413 | 2.8413 |
| (0.244, −0.481, −0.039) | 0.0246 | 0.0246 | 2.8396 | 2.8395 |
| (0.274, 0.453, −0.024) | 0.0243 | 0.0243 | 2.8413 | 2.8413 |
| (0.294, −0.462, −0.102) | 0.0240 | 0.0240 | 2.8392 | 2.8395 |
| (0.366, −0.007, −0.493) | 0.0180 | 0.0180 | 2.8303 | 2.8303 |
| (0.369, 0.019, 0.461) | 0.0179 | 0.0180 | 2.8314 | 2.8318 |
| (0.399, −0.047, 0.476) | 0.0175 | 0.0175 | 2.8296 | 2.8297 |
| (0.419, 0.038, 0.398) | 0.0175 | 0.0175 | 2.8310 | 2.8314 |
| (0.366, −0.007, −0.243) | 0.0205 | 0.0205 | 2.8313 | 2.8313 |
| (0.369, 0.019, −0.289) | 0.0196 | 0.0197 | 2.8301 | 2.8298 |
| (0.399, −0.047, −0.274) | 0.0195 | 0.0195 | 2.8308 | 2.8306 |
| (0.419, 0.038, −0.352) | 0.0179 | 0.0180 | 2.8287 | 2.8283 |
| (0.491, −0.007, −0.493) | 0.0163 | 0.0163 | 2.8272 | 2.8272 |
| (0.494, 0.019, 0.461) | 0.0164 | 0.0164 | 2.8275 | 2.8274 |
| (−0.476, −0.047, 0.476) | 0.0164 | 0.0164 | 2.8274 | 2.8273 |
| (−0.456, 0.038, 0.398) | 0.0170 | 0.0171 | 2.8281 | 2.8277 |
| (0.491, 0.159, −0.493) | 0.0166 | 0.0166 | 2.8282 | 2.8282 |
| (0.494, 0.185, 0.461) | 0.0167 | 0.0167 | 2.8288 | 2.8288 |
| (−0.476, 0.12, 0.476) | 0.0166 | 0.0166 | 2.8279 | 2.8278 |
| (−0.456, 0.205, 0.398) | 0.0175 | 0.0175 | 2.8297 | 2.8294 |
| (0.491, 0.326, −0.493) | 0.0173 | 0.0173 | 2.8303 | 2.8303 |
| (0.494, 0.352, 0.461) | 0.0174 | 0.0174 | 2.8309 | 2.8309 |
| (−0.476, 0.286, 0.476) | 0.0173 | 0.0173 | 2.8299 | 2.8299 |
| (−0.456, 0.371, 0.398) | 0.0181 | 0.0181 | 2.8317 | 2.8314 |

Over all the bands, weighted by how near each level is to its edge, the root mean square miss is 0.3 meV. The series doesn't overshoot the calculated edges.

### Valleys and band edges

A valley is a minimum of a band's distance from the gap. Minima with a barrier of under 15 meV between them count as one valley, which is placed at a point of symmetry if it holds one, and its depth is that of its lowest point. These lie within 0.3 eV of their edge. Copies are those that symmetry makes, less any that are joined in that way, and more copies or bands hold more carriers at the same energy. Each band here holds one electron to a cell, since the two spins are counted apart.

| Carriers | k | Depth (eV) | Copies | Bands |
| --- | --- | --- | --- | --- |
| holes | (0, 0, 0) | 0.000 | 1 | 1 |
| electrons | (0.5, 0, 0.5) | 0.000 | 1 | 1 |
| electrons | (0, 0, 0.5) | 0.033 | 1 | 1 |
| electrons | (0, 0, 0.5) | 0.123 | 1 | 1 |
| electrons | (0, 0.5, 0) | 0.147 | 1 | 1 |
| electrons | (0.5, 0.5, 0.5) | 0.248 | 1 | 1 |
| electrons | (0.5, 0.5, 0) | 0.268 | 1 | 1 |

The highest valence band is 0.01 eV wide among the calculated points, and the lowest conduction band 0.03 eV.

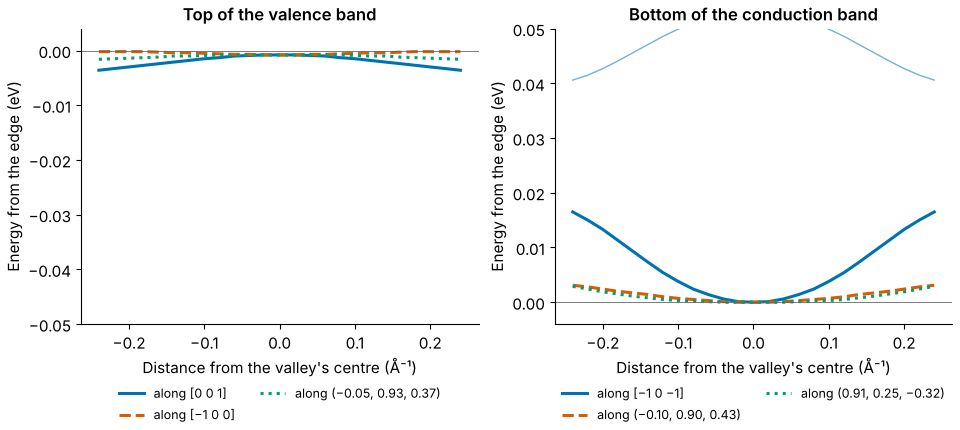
The interpolated bands of Sr3V5F26 (S10) near each edge, in r²SCAN+U, along the three principal axes of that side's conductivity. Thick lines are the band at the edge, and thin ones any of the next three that come into view. The two panels have their own scales.

The band at the holes' edge, in eV from that edge, through k = (0, 0, 0):

| Distance (Å⁻¹) | Along [0 0 1] | Along [−1 0 0] | Along (−0.05, 0.93, 0.37) |
| --- | --- | --- | --- |
| −0.24 | −0.0036 | −0.0002 | −0.0016 |
| −0.22 | −0.0033 | −0.0002 | −0.0015 |
| −0.20 | −0.0030 | −0.0002 | −0.0014 |
| −0.18 | −0.0027 | −0.0002 | −0.0013 |
| −0.16 | −0.0024 | −0.0003 | −0.0012 |
| −0.14 | −0.0021 | −0.0004 | −0.0010 |
| −0.12 | −0.0018 | −0.0004 | −0.0010 |
| −0.10 | −0.0015 | −0.0005 | −0.0009 |
| −0.08 | −0.0013 | −0.0006 | −0.0008 |
| −0.06 | −0.0010 | −0.0007 | −0.0008 |
| −0.04 | −0.0009 | −0.0007 | −0.0008 |
| −0.02 | −0.0008 | −0.0008 | −0.0008 |
| 0.00 | −0.0008 | −0.0008 | −0.0008 |
| 0.02 | −0.0008 | −0.0008 | −0.0008 |
| 0.04 | −0.0009 | −0.0007 | −0.0008 |
| 0.06 | −0.0010 | −0.0007 | −0.0008 |
| 0.08 | −0.0013 | −0.0006 | −0.0008 |
| 0.10 | −0.0015 | −0.0005 | −0.0009 |
| 0.12 | −0.0018 | −0.0004 | −0.0010 |
| 0.14 | −0.0021 | −0.0004 | −0.0010 |
| 0.16 | −0.0024 | −0.0003 | −0.0012 |
| 0.18 | −0.0027 | −0.0002 | −0.0013 |
| 0.20 | −0.0030 | −0.0002 | −0.0014 |
| 0.22 | −0.0033 | −0.0002 | −0.0015 |
| 0.24 | −0.0036 | −0.0002 | −0.0016 |

Its rise is its mean move away from the gap at ±0.04 Å⁻¹, and a parabola has m/mₑ = 3.81 eV Å² × k² over that rise. These masses are the fitted series' at this one point, and the next section's average over all the warm carriers.

| Along | Rise (meV) | Mass (mₑ) |
| --- | --- | --- |
| [0 0 1] | 0.10 | flat |
| [−1 0 0] | −0.10 | flat |
| (−0.05, 0.93, 0.37) | 0.00 | flat |

The band at the electrons' edge, in eV from that edge, through k = (0.5, 0, 0.5):

| Distance (Å⁻¹) | Along [−1 0 −1] | Along (−0.10, 0.90, 0.43) | Along (0.91, 0.25, −0.32) |
| --- | --- | --- | --- |
| −0.24 | 0.0165 | 0.0031 | 0.0029 |
| −0.22 | 0.0150 | 0.0028 | 0.0024 |
| −0.20 | 0.0133 | 0.0024 | 0.0019 |
| −0.18 | 0.0113 | 0.0020 | 0.0015 |
| −0.16 | 0.0093 | 0.0017 | 0.0011 |
| −0.14 | 0.0073 | 0.0014 | 0.0008 |
| −0.12 | 0.0054 | 0.0010 | 0.0005 |
| −0.10 | 0.0038 | 0.0007 | 0.0003 |
| −0.08 | 0.0024 | 0.0005 | 0.0002 |
| −0.06 | 0.0014 | 0.0003 | 0.0001 |
| −0.04 | 0.0006 | 0.0001 | 0.0000 |
| −0.02 | 0.0001 | 0.0000 | 0.0000 |
| 0.00 | 0.0000 | 0.0000 | 0.0000 |
| 0.02 | 0.0001 | 0.0000 | 0.0000 |
| 0.04 | 0.0006 | 0.0001 | 0.0000 |
| 0.06 | 0.0014 | 0.0003 | 0.0001 |
| 0.08 | 0.0024 | 0.0005 | 0.0002 |
| 0.10 | 0.0038 | 0.0007 | 0.0003 |
| 0.12 | 0.0054 | 0.0010 | 0.0005 |
| 0.14 | 0.0073 | 0.0014 | 0.0008 |
| 0.16 | 0.0093 | 0.0017 | 0.0011 |
| 0.18 | 0.0113 | 0.0020 | 0.0015 |
| 0.20 | 0.0133 | 0.0024 | 0.0019 |
| 0.22 | 0.0150 | 0.0028 | 0.0024 |
| 0.24 | 0.0165 | 0.0031 | 0.0029 |

Its rises and masses are found in the same way.

| Along | Rise (meV) | Mass (mₑ) |
| --- | --- | --- |
| [−1 0 −1] | 0.60 | 10 |
| (−0.10, 0.90, 0.43) | 0.10 | flat |
| (0.91, 0.25, −0.32) | 0.00 | flat |

### Effective masses

The mass that counts for conduction averages over every valley and band that the carriers occupy. With one time τ between collisions, σ = ne²τ/m, so the calculated σ/τ and n give the tensor 1/m without any knowledge of τ.

For holes at 300 K, BoltzTraP2 returned these densities and conductivities, with σ/τ in 10¹⁶ S/(m s):

| Fermi level into the band (eV) | Holes per cm³ | xx | xy | xz | yy | yz | zz |
| --- | --- | --- | --- | --- | --- | --- | --- |
| −0.310 | 1.19×10¹⁶ | 0.0000 | 0.0000 | 0.0000 | 0.0000 | 0.0000 | 0.0000 |
| −0.290 | 2.58×10¹⁶ | 0.0000 | 0.0000 | 0.0000 | 0.0000 | 0.0000 | 0.0001 |
| −0.270 | 5.58×10¹⁶ | 0.0001 | 0.0000 | 0.0000 | 0.0000 | −0.0001 | 0.0001 |
| −0.250 | 1.21×10¹⁷ | 0.0001 | 0.0000 | 0.0000 | 0.0001 | −0.0001 | 0.0003 |
| −0.230 | 2.62×10¹⁷ | 0.0003 | 0.0000 | 0.0000 | 0.0001 | −0.0003 | 0.0007 |
| −0.210 | 5.68×10¹⁷ | 0.0006 | 0.0001 | −0.0001 | 0.0003 | −0.0006 | 0.0015 |
| −0.190 | 1.23×10¹⁸ | 0.0012 | 0.0001 | −0.0001 | 0.0006 | −0.0012 | 0.0032 |
| −0.170 | 2.67×10¹⁸ | 0.0026 | 0.0002 | −0.0003 | 0.0014 | −0.0026 | 0.0069 |
| −0.150 | 5.78×10¹⁸ | 0.0056 | 0.0005 | −0.0006 | 0.0030 | −0.0056 | 0.0148 |
| −0.130 | 1.25×10¹⁹ | 0.0121 | 0.0011 | −0.0013 | 0.0064 | −0.0120 | 0.0320 |
| −0.110 | 2.69×10¹⁹ | 0.0259 | 0.0024 | −0.0029 | 0.0136 | −0.0258 | 0.0684 |
| −0.090 | 5.74×10¹⁹ | 0.0546 | 0.0051 | −0.0060 | 0.0287 | −0.0543 | 0.1442 |

Between those rows, the 1.0×10¹⁷ holes per cm³ of a net doping of 10¹⁷ have this σ/τ, in the same unit:

```
    0.000098     0.000009    -0.000011
    0.000009     0.000051    -0.000097
   -0.000011    -0.000097     0.000258
```

Dividing by ne²/mₑ = 0.2818, also in that unit, gives 1/m in 1/mₑ:

```
    0.00035     0.00003    -0.00004
    0.00003     0.00018    -0.00034
   -0.00004    -0.00034     0.00091
```

Its principal masses are over 30 along [0 0 1], over 30 along [1 0 0] and over 30 along (−0.05, 0.93, 0.37). The conductivity mass of grains side by side is their harmonic mean, 2080 mₑ, which says only that the band is flat and its carriers are localised. The Fermi level lies 0.255 eV from the edge, inside the gap, where one parabolic band of free electrons would hold 1.31×10¹⁵ per cm³. The density-of-states mass is therefore (1.00×10¹⁷/1.31×10¹⁵)^(2/3) = 18.0 mₑ.

With four different tenths of the k-points left out of the fit, though never the two at the edges, the conductivity mass is 2086, 2084, 2076 and 2081. Its largest change, 6.1 mₑ, is taken as the error from the sampling.

For electrons at 300 K, BoltzTraP2 returned these densities and conductivities, with σ/τ in 10¹⁶ S/(m s):

| Fermi level into the band (eV) | Electrons per cm³ | xx | xy | xz | yy | yz | zz |
| --- | --- | --- | --- | --- | --- | --- | --- |
| −0.302 | 1.44×10¹⁶ | 0.0002 | −0.0001 | 0.0003 | 0.0002 | −0.0003 | 0.0007 |
| −0.282 | 3.11×10¹⁶ | 0.0004 | −0.0003 | 0.0006 | 0.0004 | −0.0006 | 0.0014 |
| −0.262 | 6.75×10¹⁶ | 0.0008 | −0.0006 | 0.0014 | 0.0008 | −0.0012 | 0.0031 |
| −0.242 | 1.46×10¹⁷ | 0.0018 | −0.0013 | 0.0029 | 0.0017 | −0.0026 | 0.0067 |
| −0.222 | 3.17×10¹⁷ | 0.0039 | −0.0028 | 0.0064 | 0.0037 | −0.0057 | 0.0146 |
| −0.202 | 6.87×10¹⁷ | 0.0085 | −0.0060 | 0.0138 | 0.0081 | −0.0123 | 0.0316 |
| −0.182 | 1.49×10¹⁸ | 0.0185 | −0.0131 | 0.0300 | 0.0176 | −0.0267 | 0.0685 |
| −0.162 | 3.23×10¹⁸ | 0.0401 | −0.0283 | 0.0649 | 0.0380 | −0.0578 | 0.1484 |
| −0.142 | 6.99×10¹⁸ | 0.0866 | −0.0611 | 0.1404 | 0.0823 | −0.1249 | 0.3209 |
| −0.122 | 1.51×10¹⁹ | 0.1869 | −0.1319 | 0.3029 | 0.1776 | −0.2694 | 0.6922 |
| −0.102 | 3.26×10¹⁹ | 0.4008 | −0.2829 | 0.6494 | 0.3814 | −0.5777 | 1.4842 |
| −0.082 | 6.97×10¹⁹ | 0.8492 | −0.5996 | 1.3752 | 0.8109 | −1.2235 | 3.1436 |

Between those rows, the 1.0×10¹⁷ electrons per cm³ of a net doping of 10¹⁷ have this σ/τ, in the same unit:

```
    0.001242    -0.000877     0.002014
   -0.000877     0.001179    -0.001792
    0.002014    -0.001792     0.004602
```

Dividing by ne²/mₑ = 0.2818, also in that unit, gives 1/m in 1/mₑ:

```
    0.00441    -0.00311     0.00715
   -0.00311     0.00418    -0.00636
    0.00715    -0.00636     0.01633
```

Its principal masses are over 30 along [1 0 1], over 30 along (−0.10, 0.90, 0.43) and over 30 along (0.91, 0.25, −0.32). The conductivity mass of grains side by side is their harmonic mean, 120 mₑ, which says only that the band is flat and its carriers are localised. The Fermi level lies 0.252 eV from the edge, inside the gap, where one parabolic band of free electrons would hold 1.47×10¹⁵ per cm³. The density-of-states mass is therefore (1.00×10¹⁷/1.47×10¹⁵)^(2/3) = 16.7 mₑ.

With four different tenths of the k-points left out of the fit, though never the two at the edges, the conductivity mass is 121.4, 121.5, 121.4 and 122.2. Its largest change, 1.8 mₑ, is taken as the error from the sampling. BoltzTraP2's four fits and sums, for both carriers, took 19 s on 4 CPUs (Intel Xeon @ 2.80GHz).

Hotter carriers reach further from the edge, where a band is no longer a parabola and other valleys begin:

| Carriers | T (K) | Lightest | Middle | Heaviest | Conductivity mass | Density-of-states mass |
| --- | --- | --- | --- | --- | --- | --- |
| holes | 300 | over 30 | over 30 | over 30 | over 30 | 18.0 |
| holes | 600 | over 30 | over 30 | over 30 | over 30 | 9.39 |
| holes | 900 | over 30 | over 30 | over 30 | over 30 | 6.35 |
| electrons | 300 | over 30 | over 30 | over 30 | over 30 | 16.7 |
| electrons | 600 | over 30 | over 30 | over 30 | over 30 | 11.5 |
| electrons | 900 | over 30 | over 30 | over 30 | over 30 | 9.33 |

### The undoped crystal

A band holds carriers as N = 2(m kT/2πħ²)^(3/2) levels at its edge would, with m the density-of-states mass above. Heat then excites nᵢ = √(N_c N_v) exp(−E_g/2kT) of each kind. The gap is 2.802 eV, as these bands have it, and is kept at its value for atoms at rest.

| T (K) | N_c (per cm³) | N_v (per cm³) | E_g/2kT | nᵢ (per cm³) | Fermi level above the valence top (eV) |
| --- | --- | --- | --- | --- | --- |
| 300 | 1.71×10²¹ | 1.92×10²¹ | 54.20 | 0.00526 | 1.403 |
| 600 | 2.78×10²¹ | 2.04×10²¹ | 27.10 | 4.06×10⁹ | 1.393 |
| 900 | 3.71×10²¹ | 2.09×10²¹ | 18.07 | 3.97×10¹³ | 1.379 |

### Limits

A mass's error bar is its largest change when a tenth of the k-points is left out of the fit. That covers the sampling alone, and not the functional or the model. Any open shell's filling is the one in which the run settled, and wasn't compared with others. No Boltzmann mobility is given. Moments that heat has disordered would scatter the carriers and change their bands, which this calculation leaves out. Whether the crystal can be doped is a question for its defects.

## Thermoelectric transport in Sr3V5F26 (S10)

The bands are VASP's, in r²SCAN, with a Hubbard U where the polymorph has one.

The values are those of state S10, which stands for the polymorph. The bands, and any rates of scattering, are those of the calculation of the carriers.

### From the bands alone

The Seebeck coefficient S is the mean entropy that a carrier takes with it, over its charge. It depends on how the time between collisions changes with energy, and not on its size, so with few carriers, all of one kind, the bands nearly settle it. Rigid bands are filled to each doping. Two simple models show how much it hangs on the scattering: one time for all carriers, and a rate in proportion to the density of states, as sound waves give. σ/τ is the conductivity for each second of that one time. A mean S is tr(σS)/tr σ, in which each direction counts by its conductivity, so off-diagonal terms can put it outside the three entries shown. The second model's rate can turn the sign of S, which is that model's doing and no prediction. Where heat excites about as many carriers as the doping gives, electrons and holes cancel in S, which then hangs on the gap and on the ratio of their times.

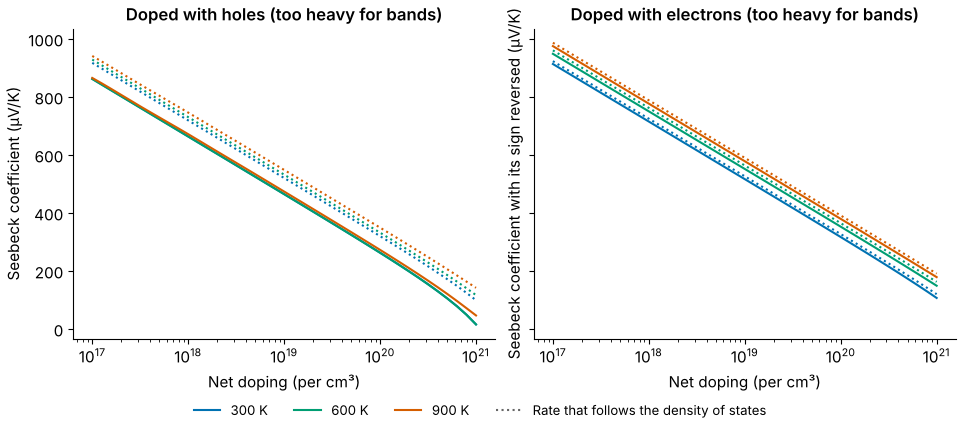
The Seebeck coefficient of Sr3V5F26 (S10) from its bands alone, for grains side by side. Solid lines give every carrier the same time between collisions, and dotted ones a rate of scattering in proportion to the density of states. Where the carriers are too heavy for bands, the values are only formal.

With holes, which are too heavy for band transport, so that these are formal values, BoltzTraP2's sums give the following, with S in μV/K:

| T (K) | Net doping per cm³ | Fermi level into the band (eV) | S xx | S yy | S zz | Mean S | Mean S in the second model | σ/τ (S/(m s)) |
| --- | --- | --- | --- | --- | --- | --- | --- | --- |
| 300 | 10¹⁷ | −0.255 | +863 | +861 | +862 | +862 | +917 | 1.35×10¹² |
| 300 | 3×10¹⁷ | −0.227 | +768 | +767 | +768 | +768 | +823 | 4.06×10¹² |
| 300 | 10¹⁸ | −0.195 | +665 | +663 | +664 | +664 | +719 | 1.35×10¹³ |
| 300 | 3×10¹⁸ | −0.167 | +570 | +568 | +569 | +569 | +624 | 4.06×10¹³ |
| 300 | 10¹⁹ | −0.136 | +466 | +464 | +465 | +465 | +520 | 1.35×10¹⁴ |
| 300 | 3×10¹⁹ | −0.107 | +370 | +369 | +370 | +370 | +425 | 4.01×10¹⁴ |
| 300 | 10²⁰ | −0.075 | +264 | +262 | +263 | +263 | +320 | 1.29×10¹⁵ |
| 300 | 3×10²⁰ | −0.044 | +160 | +159 | +159 | +159 | +221 | 3.51×10¹⁵ |
| 300 | 10²¹ | −0.001 | +17 | +15 | +16 | +16 | +99 | 7.43×10¹⁵ |
| 600 | 10¹⁷ | −0.513 | +862 | +861 | +862 | +862 | +929 | 6.84×10¹¹ |
| 600 | 3×10¹⁷ | −0.456 | +767 | +767 | +767 | +767 | +834 | 2.05×10¹² |
| 600 | 10¹⁸ | −0.394 | +664 | +663 | +663 | +663 | +730 | 6.84×10¹² |
| 600 | 3×10¹⁸ | −0.337 | +569 | +568 | +569 | +569 | +636 | 2.05×10¹³ |
| 600 | 10¹⁹ | −0.275 | +465 | +464 | +465 | +465 | +532 | 6.81×10¹³ |
| 600 | 3×10¹⁹ | −0.218 | +370 | +369 | +369 | +369 | +437 | 2.02×10¹⁴ |
| 600 | 10²⁰ | −0.154 | +263 | +262 | +263 | +262 | +332 | 6.53×10¹⁴ |
| 600 | 3×10²⁰ | −0.091 | +160 | +159 | +159 | +159 | +234 | 1.77×10¹⁵ |
| 600 | 10²¹ | −0.005 | +16 | +17 | +16 | +16 | +117 | 3.73×10¹⁵ |
| 900 | 10¹⁷ | −0.771 | +867 | +870 | +867 | +865 | +941 | 4.60×10¹¹ |
| 900 | 3×10¹⁷ | −0.686 | +776 | +778 | +774 | +772 | +847 | 1.38×10¹² |
| 900 | 10¹⁸ | −0.593 | +677 | +707 | +681 | +672 | +746 | 4.62×10¹² |
| 900 | 3×10¹⁸ | −0.508 | +584 | +614 | +587 | +577 | +652 | 1.39×10¹³ |
| 900 | 10¹⁹ | −0.414 | +482 | +511 | +484 | +474 | +548 | 4.61×10¹³ |
| 900 | 3×10¹⁹ | −0.328 | +386 | +416 | +388 | +378 | +453 | 1.37×10¹⁴ |
| 900 | 10²⁰ | −0.232 | +282 | +312 | +283 | +273 | +349 | 4.42×10¹⁴ |
| 900 | 3×10²⁰ | −0.139 | +182 | +219 | +184 | +172 | +252 | 1.20×10¹⁵ |
| 900 | 10²¹ | −0.010 | +71 | +148 | +71 | +46 | +142 | 2.60×10¹⁵ |

With four different tenths of the k-points left out of the fit, the mean S at 300 K and 10¹⁹ holes per cm³ is +465.0, +465.0, +465.0 and +465.0.

With electrons, which are too heavy for band transport, so that these are formal values, BoltzTraP2's sums give the following, with S in μV/K:

| T (K) | Net doping per cm³ | Fermi level into the band (eV) | S xx | S yy | S zz | Mean S | Mean S in the second model | σ/τ (S/(m s)) |
| --- | --- | --- | --- | --- | --- | --- | --- | --- |
| 300 | 10¹⁷ | −0.252 | −948 | −968 | −916 | −913 | −923 | 2.34×10¹³ |
| 300 | 3×10¹⁷ | −0.224 | −854 | −873 | −821 | −819 | −829 | 7.02×10¹³ |
| 300 | 10¹⁸ | −0.192 | −750 | −769 | −717 | −715 | −725 | 2.34×10¹⁴ |
| 300 | 3×10¹⁸ | −0.164 | −656 | −675 | −623 | −620 | −630 | 7.02×10¹⁴ |
| 300 | 10¹⁹ | −0.133 | −552 | −571 | −519 | −516 | −526 | 2.33×10¹⁵ |
| 300 | 3×10¹⁹ | −0.104 | −458 | −476 | −424 | −421 | −431 | 6.97×10¹⁵ |
| 300 | 10²⁰ | −0.073 | −354 | −372 | −320 | −317 | −327 | 2.28×10¹⁶ |
| 300 | 3×10²⁰ | −0.042 | −262 | −275 | −223 | −220 | −230 | 6.47×10¹⁶ |
| 300 | 10²¹ | −0.004 | −172 | −160 | −112 | −107 | −120 | 1.75×10¹⁷ |
| 600 | 10¹⁷ | −0.529 | −1048 | −976 | −954 | −948 | −960 | 1.25×10¹³ |
| 600 | 3×10¹⁷ | −0.472 | −953 | −881 | −859 | −854 | −866 | 3.76×10¹³ |
| 600 | 10¹⁸ | −0.410 | −849 | −778 | −755 | −750 | −762 | 1.25×10¹⁴ |
| 600 | 3×10¹⁸ | −0.353 | −755 | −683 | −661 | −655 | −667 | 3.75×10¹⁴ |
| 600 | 10¹⁹ | −0.291 | −651 | −579 | −557 | −552 | −564 | 1.25×10¹⁵ |
| 600 | 3×10¹⁹ | −0.234 | −556 | −484 | −462 | −457 | −469 | 3.74×10¹⁵ |
| 600 | 10²⁰ | −0.171 | −453 | −380 | −358 | −353 | −365 | 1.23×10¹⁶ |
| 600 | 3×10²⁰ | −0.112 | −359 | −283 | −261 | −257 | −269 | 3.54×10¹⁶ |
| 600 | 10²¹ | −0.040 | −255 | −172 | −152 | −149 | −162 | 1.02×10¹⁷ |
| 900 | 10¹⁷ | −0.816 | −1055 | −994 | −976 | −975 | −987 | 8.58×10¹² |
| 900 | 3×10¹⁷ | −0.731 | −960 | −900 | −881 | −880 | −892 | 2.57×10¹³ |
| 900 | 10¹⁸ | −0.637 | −856 | −796 | −778 | −777 | −788 | 8.57×10¹³ |
| 900 | 3×10¹⁸ | −0.552 | −762 | −701 | −683 | −682 | −694 | 2.57×10¹⁴ |
| 900 | 10¹⁹ | −0.459 | −658 | −598 | −579 | −578 | −590 | 8.56×10¹⁴ |
| 900 | 3×10¹⁹ | −0.373 | −563 | −503 | −484 | −483 | −495 | 2.56×10¹⁵ |
| 900 | 10²⁰ | −0.279 | −459 | −399 | −380 | −380 | −391 | 8.45×10¹⁵ |
| 900 | 3×10²⁰ | −0.191 | −363 | −303 | −285 | −284 | −296 | 2.46×10¹⁶ |
| 900 | 10²¹ | −0.088 | −255 | −196 | −177 | −179 | −191 | 7.38×10¹⁶ |

With four different tenths of the k-points left out of the fit, the mean S at 300 K and 10¹⁹ electrons per cm³ is −516.5, −516.2, −516.4 and −516.2.

### Limits

The error bar on a Seebeck coefficient from the bands alone is its largest change when a tenth of the k-points is left out of the fit. That covers the sampling alone, and not the functional or the model. U − J is 4.5 eV on V d, as fixed by matching HSE06's gap in this compound. The moments were started parallel, as in the lowest of the calculated orders, and the cell ended with 5.0 μB. That state is kept at every temperature. That parts the two spins' edges by 879 meV for holes and 824 meV for electrons. Once heat disorders the moments both spins would count alike, which can double a band's effective density of states and add up to (k/e) ln 2 to the size of its Seebeck coefficient. Any open shell's filling is the one in which the run settled, and wasn't compared with others. No power factor is given. Moments that heat has disordered would scatter the carriers and change their bands, which this calculation leaves out. The holes are so heavy that they may hop, and the Seebeck coefficient of a band then doesn't apply. The electrons are so heavy that they may hop, and the Seebeck coefficient of a band then doesn't apply. The bands are taken as rigid, and as they are at 0 K. Whether the crystal can be doped so far, or survives these temperatures, isn't decided here.
